# Simulated properties of Ce2CuSi3S9F, polymorph S76

The nominal charges in Ce2CuSi3S9F are Ce +3, Cu +1, Si +4, S -2 and F -1. A structure search gave the polymorphs and their orderings their names. “The learned potential” is the interatomic potential of that search. Our DFT code, like VASP, is a plane-wave DFT code. r²SCAN+EpsX is a hybrid whose share of exact exchange is set by the crystal's calculated ε∞. These logs supplement a report on the compound, whose other calculations supply the inputs that aren't derived here.

S76, an ordered state, as partly relaxed in r²SCAN+rVV10 with no U, in fractional coordinates:
P1; a 5.521, b 6.385, c 10.250, α 90.0, β 102.9, γ 90.7
Ce 0.791 0.886 0.067
Ce 0.368 0.388 0.324
Si 0.556 0.486 0.766
Si 0.028 0.857 0.412
Si 0.157 0.386 0.962
Cu 0.558 0.004 0.608
S 0.764 0.349 0.954
S 0.404 0.839 0.413
S 0.281 0.654 0.075
S 0.626 0.344 0.594
S 0.863 0.601 0.294
S 0.630 0.809 0.791
S 0.188 0.379 0.761
S 0.290 0.124 0.080
S 0.889 0.136 0.320
F 0.982 0.843 0.560
Ce has 8 S at 2.81–3.32 Å; Si has 4 S/F at 1.60–2.19 Å; Cu has 3 S at 2.20–2.25 Å.
By those neighbours, the Ce polyhedra share edges with one another and form sheets; the Si polyhedra share corners with one another and form isolated groups and chains; no two Cu share an anion. All the bonds between cations and anions together form a three-dimensional network.

A calculation below may use another cell or other axes, or relax the structure again.

## Magnetism of Ce2CuSi3S9F, polymorph S76

These runs look for the magnetic ground state. They fix a Hubbard U, try several fillings of the open shells, and go on to compare spin orders where there are any to compare.

Starting structure, polymorph S76, from a relaxation in r²SCAN+rVV10 that didn't meet its tolerances
atoms  volume (Å³ an atom)
16     22.011

Our DFT code, linear response in r²SCAN+U, polymorph S76, in a first state, with U in = Ce 4.0 eV, cell repeated 2×2×1
Crystal: 64 atoms, lattice volume = 1408.730 Å³
The response gave no U.

Mean energy of the shell's filled levels (eV), polymorph S76, and the U at which r²SCAN+U meets HSE06: U in + (HSE06 − at U in) / (at U in + 1 − at U in)
element  measured from                      HSE06  at U in  at U in + 1  U (eV)
Ce       the mean of the filled S p levels  1.787  0.912    0.367        2.39

Our DFT code, linear response in r²SCAN+U, polymorph S76, in the lowest state of the search below, with U in = Ce 2.39 eV, cell repeated 2×2×1
Crystal: 64 atoms, lattice volume = 1408.730 Å³
The response gave no U.

Mean energy of the shell's filled levels (eV), polymorph S76, and the U at which r²SCAN+U meets HSE06: U in + (HSE06 − at U in) / (at U in + 1 − at U in)
element  measured from                      HSE06  at U in  at U in + 1  U (eV)
Ce       the mean of the filled S p levels  1.787  1.803    1.25         2.42

U by element, polymorph S76. The U used comes from the state before the last search, as the mean over that element's sites, and the last column is how far it moves when recalculated in that search's lowest state
element  U used (eV)  from              change (eV)
Ce       2.39         matched to HSE06  0.03

Occupation-matrix control in r²SCAN+U, polymorph S76, Ce with 1 electrons: 11 of 11 starts converged, and the lowest 10 end within 1 meV an ion of each other.

above lowest (eV an ion)  gap (eV)  moments (μB)
0.0000                    1.91      Ce +1.00,+0.99

The routes to the ground state at that U, polymorph S76. Each is named for its start, which the run is free to leave. The fillings tried have the nominal charge's count of electrons, or one within an electron of it. Where none of them beat the state that the search began with, an element's lowest filling is that state's
route                          E (eV)         gap (eV)  moments (μB)
lowest of all                  -30709.01481   1.909     Ce +1.00,+0.99
each element's lowest filling  -30709.01269   1.906     Ce +1.00,+0.99
Our code's search              -30709.0148    1.91      Ce +1.00,+0.99
U-ramping                      not converged            none

Unlike fillings after relaxation of the cell and atoms in r²SCAN+U+D4, polymorph S76. The spin orders are calculated on filling 1
state      atoms  volume (Å³ an atom)  space group  E (eV)        gap (eV)  moments (μB)
filling 1  16     22.265               P1           -30710.92119  1.84      Ce +1.00,+1.00
filling 2  16     22.265               P1           -30710.92118  1.843     Ce +1.00,+1.00

The primitive cell to which the supercells and wavevectors below refer, and its spins, polymorph S76
a =   5.5389   0.0072   0.0168  (Å; length 5.539)
b =   0.1212   6.4171  -0.0218  (Å; length 6.418)
c =   2.3089  -0.0669  10.0302  (Å; length 10.293)
element  fractional position   moment (μB)
Ce       0.7943 0.1131 0.9326  +1.00
Ce       0.3627 0.6015 0.6764  +1.00

Collinear spin orders in r²SCAN+U, polymorph S76, with the occupation matrices held (which in tests changed such energies by up to about a third): the lowest 14 of 22, each against parallel spins in its own supercell (rows of the matrix on the primitive cell)
supercell    spins     above parallel (meV a primitive cell)  gap (eV)
100/010/002  uudd      -0.032                                 1.84
101/011/004  uuuudddd  0.037                                  1.85
100/020/001  uudd      0.052                                  1.85
100/011/002  uudd      0.053                                  1.85
100/020/001  uddu      0.057                                  1.84
100/011/002  uddu      0.059                                  1.86
101/011/002  uddu      0.077                                  1.85
110/020/001  uddu      0.079                                  1.86
101/011/004  uuduuddd  0.085                                  1.85
110/021/002  uudduudd  0.091                                  1.85
110/021/002  udduuddu  0.101                                  1.85
101/011/002  uudd      0.108                                  1.85
110/020/001  uudd      0.109                                  1.86
200/010/001  uddu      0.113                                  1.85

The order that is called the lowest from here on, polymorph S76
uudd in 100/010/002

Heisenberg fit, E = −Σ J s·s′ over pairs of unit spins within 8.73 Å, polymorph S76: 22 orders, rms energy 0.126 meV, rms miss of an order that is left out 0.011 meV
pair   distance (Å)  pairs a cell  J (meV)  error (meV)
Ce–Ce  4.83–4.84     2             0.033    0.001
Ce–Ce  5.01–5.01     1             0.024    0.002
Ce–Ce  5.15–5.15     1             0.029    0.002
Ce–Ce  5.54–5.54     2             0.009    0.001
Ce–Ce  6.42–6.42     2             -0.012   0.001
Ce–Ce  8.08–8.08     1             -0.007   0.002
Ce–Ce  8.21–8.21     1             -0.006   0.002
Ce–Ce  8.39–8.39     2             -0.001   0.001
Ce–Ce  8.56–8.56     2             0.000    0.001

Our DFT code, HSE06, polymorph S76, the lowest order, run in supercell 100/010/002
Crystal: 32 atoms, lattice volume = 712.490 Å³
Magnetization: 0.0000 μB (116.0000 up, 116.0000 down)
Absolute magnetization: 4.3162 μB (∫|ρ↑−ρ↓|, with the PAW one-centre terms)
E sigma→0 (E₀):  -61282.714456 eV

Our DFT code, HSE06, polymorph S76, a rival (uu in 100/010/001), run in supercell 100/010/002
Crystal: 32 atoms, lattice volume = 712.490 Å³
Magnetization: 4.0000 μB (118.0000 up, 114.0000 down)
Absolute magnetization: 4.3225 μB (∫|ρ↑−ρ↓|, with the PAW one-centre terms)
E sigma→0 (E₀):  -61282.714442 eV

That rival above the lowest order, polymorph S76. It is the closest among the orders that fit one supercell with the lowest, kept their moments before the hybrid and differ from it in the fitted pairs' alignments. The hybrid's difference is rounded to a hundredth of a meV
functional  meV a primitive cell
r²SCAN+U    0.032
HSE06       0.010

Classical Monte Carlo on the fitted couplings, without anisotropy, polymorph S76. The order parameter m is the root of the spins' share in their strongest wavevector, and the other columns are the largest cell's. χ is from the net moment's mean square with nothing subtracted, so in a cell with a net moment it grows with the cell
T (K)   m, 384 spins  m, 1440 spins  m, 3584 spins  C (k_B a spin)  χ (μB/T a spin)  net moment / saturation  wavevector
0.0917  0.886         0.879          0.874          1.16            1.29             0.011                    0 0 0.5
0.122   0.846         0.835          0.828          1.15            1.58             0.014                    0 0 0.5
0.162   0.787         0.768          0.763          1.15            1.42             0.015                    0 0 0.5
0.214   0.687         0.664          0.655          1.17            1.61             0.019                    0 0 0.5
0.284   0.454         0.358          0.340          2.52            2.08             0.025                    0 0 0.5
0.378   0.221         0.131          0.092          0.63            1.52             0.025                    0 0.071 0.5
0.501   0.182         0.104          0.071          0.38            0.905            0.022                    0 0.143 0.5
0.665   0.166         0.094          0.062          0.20            0.66             0.022                    0 0.071 0.5

Peaks in that Monte Carlo, polymorph S76
spins  peak of m's variance (K)  maximum of smoothed C (K)  its height (k_B a spin)
384    0.29                      0.284                      1.85
1440   0.28                      0.284                      2.06
3584   0.29                      0.284                      2.11
peak of m's variance for 8 sets of couplings drawn from the fit's errors, each cooled through half as many temperatures, 384 spins (K): 0.27, 0.29, 0.28, 0.27, 0.25, 0.28, 0.31, 0.27
their standard deviation (K): 0.02
m at the lowest temperature (0.0136 K), from the smallest cell to the largest: 0.984, 0.983, 0.983
the largest cell's strongest wavevector at the 44 temperatures below the peak: 0 0 0.5 at 44
its highest m there: 0.983

The lowest order after its own relaxation in r²SCAN+U+D4, polymorph S76. A supercell has its own k-mesh, so this energy doesn't compare with the primitive cell's
state         atoms  volume (Å³ an atom)  space group  E (eV)        gap (eV)  moments (μB)
lowest order  32     22.265               P1           -61421.84277  1.851     Ce +1.00,+1.00,-1.00,-1.00



Our DFT code, the run with spin–orbit coupling, polymorph S76. Fully relativistic potentials give this energy a zero of its own.
r²SCAN+U gives a shell that isn't half full too little orbital moment, in an f shell by several times, so its orbital and total moments here are unreliable
Magnetization: |M| = 0.0000 μB,  M = (+0.0000, +0.0000, +0.0000) μB
E sigma→0 (E₀):  -61349.637680 eV
Magnetization: |M| = 0.0000 μB,  M = (-0.0000, -0.0000, +0.0000) μB
E sigma→0 (E₀):  -61349.637681 eV
--- Hubbard shell moments (per corrected site; Tr N in electrons; μ in μ_B) ---
  shell 0 (Ce): Tr N=1.1590  μ_S=(+1.0082, +0.0000, -0.0000)  μ_L=(-0.2046, +0.0020, +0.0005)  μ=(+0.8036, +0.0020, +0.0005)
  shell 1 (Ce): Tr N=1.1588  μ_S=(+1.0065, -0.0001, -0.0001)  μ_L=(-0.2044, +0.0052, +0.0040)  μ=(+0.8021, +0.0051, +0.0039)
  shell 2 (Ce): Tr N=1.1590  μ_S=(-1.0082, -0.0000, +0.0000)  μ_L=(+0.2046, -0.0020, -0.0005)  μ=(-0.8036, -0.0020, -0.0005)
  shell 3 (Ce): Tr N=1.1588  μ_S=(-1.0065, +0.0001, +0.0001)  μ_L=(+0.2044, -0.0052, -0.0040)  μ=(-0.8021, -0.0051, -0.0039)

Our DFT code, high-frequency dielectric tensor by linear response in HSE06, polymorph S76, and the hybrid's share of exact exchange
  4.825   -0.030   -0.203
 -0.031    5.176    0.089
 -0.203    0.088    5.111
3 / trace = 3 / 15.112 = 0.199
Our DFT code warned that the k-mesh looks too coarse for this response.

On the structure relaxed in r2SCAN+EpsX+D4, polymorph S76 (32 atoms, P1, 22.175 Å³ an atom). The gaps are between the points of a coarse k-mesh, and so are upper limits
method and order                E (eV)        gap (eV)  net moment (μB)  moments (μB)
r2SCAN+EpsX+D4, lowest order    -61414.23599  3.544     0.0              Ce +0.99,+0.99,-0.99,-0.99
r2SCAN+EpsX+D4, parallel spins  -61414.23597  3.536     4.0              Ce +0.99,+0.99,+0.99,+0.99
HSE06+D4, lowest order          -61291.2943   3.068     0.0              Ce +0.99,+0.99,-0.99,-0.99

The lowest order's own cell after that relaxation, and its moments over 0.3 μB, polymorph S76
a =   5.5225   0.0411   0.0131  (Å; length 5.523)
b =   0.1601   6.4351  -0.0220  (Å; length 6.437)
c =  -0.9325  -0.1474  19.9694  (Å; length 19.992)
element  fractional position   moment (μB)
Ce       0.2604 0.1090 0.4660  +0.99
Ce       0.6948 0.5940 0.3384  +0.99
Ce       0.7604 0.1090 0.9660  -0.99
Ce       0.1948 0.5940 0.8384  -0.99

### Limits

An order is the lowest only among the collinear ones that were tried, and on the one state of the open shells that they started from. Any temperature is for classical spins with fitted couplings. For an open f shell that isn't half filled, those leave out the shell's large anisotropy, and the temperature is no prediction.

## Charges and bonding of Ce2CuSi3S9F in polymorph S76

It is one ordered structure, in space group P1.

Bader's analysis divides space at the surfaces across which the electron density has no gradient, so that each nucleus has a basin. The basins were found in the density of all electrons, rebuilt from the projector-augmented waves, with the weights of Yu and Trinkle in critic2. The smooth valence density was then added up in them, since a grid can't resolve the cusps at the nuclei.

The cell has 16 atoms, and these vectors in Å, which fix the axes x, y and z and all fractional coordinates: a₁ = (5.5214, -0.0133, 0.0052); a₂ = (0.0972, 6.3841, -0.0007); a₃ = (2.2809, -0.0417, 9.9930). The density is that of r²SCAN+rVV10 in VASP at 600 eV, on a 4×4×3 mesh of k-points, and is tabulated on a grid of 80×96×150 points. A Hubbard U − J of 6.3 eV on the f shell of Ce is added, as calculated in VASP for this composition, from linear response, and the structure is kept as it was relaxed, without a U and with the relaxation's own spins. The spins are in the lowest collinear order that was found for a cell of 16 atoms, with all parallel.

```
       N       E                     dE             d eps       ncg     rms          rms(c)
DAV:   1    -0.192833274634E+03   -0.19283E+03   -0.17992E-03 13128   0.212E-01    0.229E-02
DAV:   2    -0.192833329331E+03   -0.54697E-04   -0.54563E-04 10080   0.623E-02    0.210E-02
DAV:   3    -0.192833333103E+03   -0.37718E-05   -0.15778E-05  7544   0.325E-02    0.162E-02
DAV:   4    -0.192833339269E+03   -0.61654E-05   -0.11361E-05  7144   0.312E-02    0.134E-02
DAV:   5    -0.192833344599E+03   -0.53305E-05   -0.10814E-05  6744   0.281E-02
   1 F= -.19283334E+03 E0= -.19283334E+03  d E =-.209992E-27  mag=     2.0000
```

This is critic2's table, with the atoms in order of atomic number. Volumes are in bohr³, each of 0.14818 Å³. The last column has the valence electrons in each basin, and the columns cp, ncp and mult, which label the sites, aren't used. Nor are Pop and Lap, the sums of the whole density and its Laplacian, which the cusps spoil.

```
* Integrated atomic properties
# Integrable properties 1 to 4
# Id   cp   ncp   Name  Z   mult     Volume            Pop             Lap          electrons
  1    1    1      F    9   --   1.17236044E+02  9.88036699E+00  1.81033035E-01  7.86887746E+00
  2    2    2      Si   14  --   4.21876374E+01  1.11966246E+01  1.77899933E-01  1.43555279E+00
  3    3    3      Si   14  --   3.23699500E+01  1.11325243E+01  2.62570355E-01  1.19172413E+00
  4    4    4      Si   14  --   3.91699652E+01  1.11901849E+01  1.20822568E+00  1.40574158E+00
  5    5    5      S    16  --   1.82487218E+02  1.74085212E+01 -6.11681564E-01  7.35951172E+00
  6    6    6      S    16  --   1.80395779E+02  1.69806191E+01 -3.34262377E-01  7.26584931E+00
  7    7    7      S    16  --   1.87842282E+02  1.70681714E+01 -1.45271506E+00  7.32594911E+00
  8    8    8      S    16  --   1.94930402E+02  1.96619943E+01 -2.00450055E-01  7.19896891E+00
  9    9    9      S    16  --   1.83162999E+02  1.78423509E+01  7.26904734E-01  7.32128929E+00
  10   10   10     S    16  --   2.23101574E+02  1.67669781E+01 -7.98006087E-01  7.22378571E+00
  11   11   11     S    16  --   2.20070674E+02  1.73884817E+01 -9.54646439E-01  7.30097597E+00
  12   12   12     S    16  --   1.91900003E+02  1.85997931E+01  2.19982442E-01  7.31577928E+00
  13   13   13     S    16  --   1.93250162E+02  1.94182079E+01 -1.11010490E+00  7.33874944E+00
  14   14   14     Cu   29  --   1.05931658E+02  2.70615605E+01  3.15136570E-01  1.04650658E+01
  15   15   15     Ce   58  --   1.41202447E+02  5.67985603E+01  2.35398290E+00  9.98916376E+00
  16   16   16     Ce   58  --   1.41403637E+02  5.31591507E+01  1.61308336E-02  9.99301611E+00
------------------------------------------------------------------------------------------------
  Sum                            2.37664243E+03  3.41554090E+02 -9.88437110E-12  1.08000000E+02
```

critic2 took 3.1 s, reading the grids included, with 16 threads (Intel(R) Xeon(R) Processor @ 2.80GHz).

The basins hold 108.000 of the cell's 108 valence electrons, and fill 352.18 of its 352.18 Å³. An atom's charge is the valence count that the calculation gives it, less the electrons N in its basin. Its radius is that of a sphere of the basin's volume.

The moments are sums of VASP's spin density in soft-edged spheres round the atoms, as large as can be without overlapping (radii Ce 1.28 Å). They miss the spin between the spheres, so they can lie below VASP's projected moments.

| Site | Atoms | Fractional position | Valence | N | Charge (e) | Volume (Å³) | Radius (Å) | Moment in a sphere (μB) |
| --- | --- | --- | --- | --- | --- | --- | --- | --- |
| Ce1 | 1 | 0.791 0.114 0.933 | 12 | 9.989 | +2.011 | 20.92 | 1.71 | +0.99 |
| Ce2 | 1 | 0.368 0.612 0.676 | 12 | 9.993 | +2.007 | 20.95 | 1.71 | +0.99 |
| Si1 | 1 | 0.556 0.514 0.234 | 4 | 1.436 | +2.564 | 6.25 | 1.14 | 0.00 |
| Si2 | 1 | 0.028 0.143 0.588 | 4 | 1.192 | +2.808 | 4.80 | 1.05 | 0.00 |
| Si3 | 1 | 0.157 0.614 0.038 | 4 | 1.406 | +2.594 | 5.80 | 1.11 | 0.00 |
| Cu | 1 | 0.558 0.996 0.392 | 11 | 10.465 | +0.535 | 15.70 | 1.55 | 0.00 |
| S1 | 1 | 0.764 0.651 0.046 | 6 | 7.359 | -1.359 | 27.04 | 1.86 | 0.00 |
| S2 | 1 | 0.404 0.161 0.587 | 6 | 7.266 | -1.266 | 26.73 | 1.85 | 0.00 |
| S3 | 1 | 0.281 0.346 0.925 | 6 | 7.326 | -1.326 | 27.84 | 1.88 | -0.01 |
| S4 | 1 | 0.626 0.656 0.406 | 6 | 7.199 | -1.199 | 28.89 | 1.90 | 0.00 |
| S5 | 1 | 0.863 0.399 0.706 | 6 | 7.321 | -1.321 | 27.14 | 1.86 | -0.01 |
| S6 | 1 | 0.630 0.191 0.209 | 6 | 7.224 | -1.224 | 33.06 | 1.99 | 0.00 |
| S7 | 1 | 0.188 0.621 0.239 | 6 | 7.301 | -1.301 | 32.61 | 1.98 | 0.00 |
| S8 | 1 | 0.290 0.876 0.920 | 6 | 7.316 | -1.316 | 28.44 | 1.89 | -0.01 |
| S9 | 1 | 0.889 0.864 0.680 | 6 | 7.339 | -1.339 | 28.64 | 1.90 | -0.01 |
| F | 1 | 0.982 0.157 0.440 | 7 | 7.869 | -0.869 | 17.37 | 1.61 | 0.00 |

For an error bar the charges were found again in r²SCAN+U with lighter settings: 500 eV, a 2×2×1 mesh, a grid of 72×80×128 points and no rVV10.

```
* Integrated atomic properties
# Integrable properties 1 to 4
# Id   cp   ncp   Name  Z   mult     Volume            Pop             Lap          electrons
  1    1    1      F    9   --   1.17511885E+02  9.77341788E+00  2.59994590E-01  7.86572136E+00
  2    2    2      Si   14  --   4.23024453E+01  1.31285025E+01  9.32357327E-02  1.44318115E+00
  3    3    3      Si   14  --   3.26145238E+01  1.09030316E+01 -2.45348598E+00  1.19777464E+00
  4    4    4      Si   14  --   3.92588583E+01  1.17143018E+01  1.08609702E-01  1.40814639E+00
  5    5    5      S    16  --   1.82702065E+02  2.03742572E+01  1.18581838E-01  7.36037279E+00
  6    6    6      S    16  --   1.80479844E+02  1.91996181E+01  1.97093904E+00  7.26419257E+00
  7    7    7      S    16  --   1.87741725E+02  1.68376317E+01  3.70895163E-01  7.32572823E+00
  8    8    8      S    16  --   1.94579207E+02  1.71242871E+01  1.39125295E-01  7.19705072E+00
  9    9    9      S    16  --   1.83141438E+02  1.71718433E+01  6.44303441E-01  7.32212089E+00
  10   10   10     S    16  --   2.22505183E+02  1.68965522E+01 -8.85898729E-01  7.22157709E+00
  11   11   11     S    16  --   2.20851032E+02  1.66393546E+01  4.70033475E-01  7.29934241E+00
  12   12   12     S    16  --   1.91872789E+02  1.80428044E+01  1.08154114E-01  7.31665023E+00
  13   13   13     S    16  --   1.93290038E+02  2.02825922E+01 -5.68748357E-02  7.34094583E+00
  14   14   14     Cu   29  --   1.05398589E+02  2.79067094E+01  2.71559038E-01  1.04630997E+01
  15   15   15     Ce   58  --   1.41094974E+02  5.57241523E+01 -1.25198504E+00  9.98552613E+00
  16   16   16     Ce   58  --   1.41297835E+02  5.29519150E+01  9.28131575E-02  9.98857117E+00
------------------------------------------------------------------------------------------------
  Sum                            2.37664243E+03  3.44670971E+02  1.02522157E-12  1.08000001E+02
```

critic2 took 2.7 s, reading the grids included, with 16 threads (AMD EPYC).

Then they were found with those settings in the hybrid HSE06, with no U.

```
       N       E                     dE             d eps       ncg     rms          rms(c)
DAV:   1    -0.110207884453E+03   -0.11021E+03   -0.20298E+00  1824   0.142E+01    0.360E+00
DAV:   2    -0.110285309492E+03   -0.77425E-01   -0.86944E-01  1616   0.757E+00    0.302E+00
DAV:   3    -0.110288835657E+03   -0.35262E-02   -0.92384E-02  2224   0.200E+00    0.255E+00
DAV:   4    -0.110289504000E+03   -0.66834E-03   -0.18458E-02  1888   0.651E-01    0.198E+00
DAV:   5    -0.110289321437E+03    0.18256E-03   -0.27330E-03  1608   0.372E-01    0.147E+00
DAV:   6    -0.110289151733E+03    0.16970E-03   -0.37373E-04  1232   0.151E-01    0.110E+00
DAV:   7    -0.110289091948E+03    0.59785E-04   -0.29880E-04  1084   0.121E-01    0.838E-01
DAV:   8    -0.110289106071E+03   -0.14123E-04   -0.19888E-04   924   0.118E-01    0.634E-01
DAV:   9    -0.110289156300E+03   -0.50229E-04   -0.18149E-04   860   0.103E-01    0.481E-01
DAV:  10    -0.110289226770E+03   -0.70470E-04   -0.15550E-04   840   0.926E-02    0.366E-01
DAV:  11    -0.110289303236E+03   -0.76467E-04   -0.10318E-04   820   0.822E-02    0.278E-01
DAV:  12    -0.110289384417E+03   -0.81181E-04   -0.95678E-05   800   0.724E-02    0.213E-01
DAV:  13    -0.110289465751E+03   -0.81334E-04   -0.62956E-05   784   0.652E-02    0.164E-01
DAV:  14    -0.110289547645E+03   -0.81894E-04   -0.52646E-05   772   0.586E-02
   1 F= -.11028955E+03 E0= -.11028955E+03  d E =-.554483E-14  mag=     2.0000
```

```
* Integrated atomic properties
# Integrable properties 1 to 4
# Id   cp   ncp   Name  Z   mult     Volume            Pop             Lap          electrons
  1    1    1      F    9   --   1.18052104E+02  9.77627753E+00  2.78808278E-01  7.86881821E+00
  2    2    2      Si   14  --   4.26237657E+01  1.31451077E+01  1.00726969E-01  1.45945839E+00
  3    3    3      Si   14  --   3.30616400E+01  1.09244519E+01 -2.37399109E+00  1.21869973E+00
  4    4    4      Si   14  --   3.97634557E+01  1.17371279E+01 -1.05732469E-01  1.43051463E+00
  5    5    5      S    16  --   1.82588903E+02  2.03635227E+01  1.99435940E-01  7.34967560E+00
  6    6    6      S    16  --   1.80489005E+02  1.91870971E+01  1.92037365E+00  7.25153680E+00
  7    7    7      S    16  --   1.87550754E+02  1.68284483E+01  4.51420195E-01  7.31650623E+00
  8    8    8      S    16  --   1.94733117E+02  1.71134680E+01  8.26974201E-02  7.18638900E+00
  9    9    9      S    16  --   1.83054604E+02  1.71637020E+01  6.39385464E-01  7.31394359E+00
  10   10   10     S    16  --   2.22498857E+02  1.68831328E+01 -8.19847861E-01  7.20857540E+00
  11   11   11     S    16  --   2.20853844E+02  1.66264743E+01  5.22253276E-01  7.28712438E+00
  12   12   12     S    16  --   1.91766736E+02  1.80353046E+01  1.60551469E-01  7.30915858E+00
  13   13   13     S    16  --   1.93303537E+02  2.02730328E+01 -5.47653918E-02  7.33140170E+00
  14   14   14     Cu   29  --   1.04628579E+02  2.79371621E+01  3.00007698E-01  1.04934597E+01
  15   15   15     Ce   58  --   1.40722694E+02  5.57238709E+01 -1.39797957E+00  9.98521123E+00
  16   16   16     Ce   58  --   1.40950836E+02  5.29529780E+01  9.66560219E-02  9.98952820E+00
------------------------------------------------------------------------------------------------
  Sum                            2.37664243E+03  3.44671159E+02 -7.64095731E-12  1.08000001E+02
```

The error bar is the root of the sum of the squares of the two changes in each element's mean. It covers the settings and the choice between these two functionals, and not the choice of how to divide space.

| Element | First run (e) | Lighter settings (e) | HSE06 (e) | ± |
| --- | --- | --- | --- | --- |
| Ce | +2.009 | +2.013 | +2.013 | 0.004 |
| Si | +2.656 | +2.650 | +2.630 | 0.021 |
| Cu | +0.535 | +0.537 | +0.507 | 0.030 |
| S | -1.295 | -1.294 | -1.284 | 0.010 |
| F | -0.869 | -0.866 | -0.869 | 0.004 |

Hirshfeld's rule divides space otherwise. It shares the density at each point among the atoms in proportion to their free, neutral densities, and usually gives smaller charges. Here it was applied to the smooth valence density of the first run.

```
* Integrated atomic properties
# Integrable properties 1 to 4
# Id   cp   ncp   Name  Z   mult     Volume            Pop             Lap          electrons
  1    1    1      F    9   --   7.76274489E+01  9.16480671E+00 -2.36708917E+00  7.14418309E+00
  2    2    2      Si   14  --   1.33167263E+02  1.35293457E+01  1.91404812E+00  3.77663550E+00
  3    3    3      Si   14  --   1.27284550E+02  1.36698124E+01  3.31929592E+00  3.74719815E+00
  4    4    4      Si   14  --   1.24897122E+02  1.35693804E+01  1.78589835E+00  3.79530536E+00
  5    5    5      S    16  --   1.30110414E+02  1.61242067E+01 -1.36636616E+00  6.07541704E+00
  6    6    6      S    16  --   1.31254927E+02  1.58913913E+01 -8.70026105E-01  6.17670726E+00
  7    7    7      S    16  --   1.33949600E+02  1.59153261E+01 -1.36027410E+00  6.17725184E+00
  8    8    8      S    16  --   1.43948001E+02  1.86628080E+01 -7.79003433E-01  6.19894035E+00
  9    9    9      S    16  --   1.30791745E+02  1.66963782E+01 -1.37024590E+00  6.18052933E+00
  10   10   10     S    16  --   1.57810110E+02  1.57463126E+01 -7.47258263E-01  6.20221066E+00
  11   11   11     S    16  --   1.64580819E+02  1.61771189E+01 -1.00668860E+00  6.08621207E+00
  12   12   12     S    16  --   1.35609957E+02  1.74611177E+01 -1.39853314E+00  6.18152333E+00
  13   13   13     S    16  --   1.36208083E+02  1.82671394E+01 -1.38307890E+00  6.19195502E+00
  14   14   14     Cu   29  --   1.32043021E+02  2.74206545E+01 -4.19430840E-01  1.08304482E+01
  15   15   15     Ce   58  --   2.61584104E+02  5.84460363E+01  2.98876007E+00  1.16130426E+01
  16   16   16     Ce   58  --   2.55775266E+02  5.48122552E+01  3.05999215E+00  1.16224406E+01
------------------------------------------------------------------------------------------------
  Sum                            2.37664243E+03  3.41554090E+02 -7.70448150E-10  1.08000000E+02
```

critic2 took 9.4 s, reading the grids included, with 16 threads (Intel(R) Xeon(R) Processor @ 2.80GHz).

| Element | Valence | Mean N | Hirshfeld charge (e) | Bader charge (e) |
| --- | --- | --- | --- | --- |
| Ce | 12 | 11.618 | +0.382 | +2.009 |
| Si | 4 | 3.773 | +0.227 | +2.656 |
| Cu | 11 | 10.830 | +0.170 | +0.535 |
| S | 6 | 6.163 | -0.163 | -1.295 |
| F | 7 | 7.144 | -0.144 | -0.869 |

The nominal charges are oxidation states that were assumed with the composition, and not calculated, so they need not be this structure's. Against them the mean Bader charges are Ce +2.01 for +3 (67%), Si +2.66 for +4 (66%), Cu +0.53 for +1 (53%), S -1.29 for -2 (65%) and F -0.87 for -1 (87%).

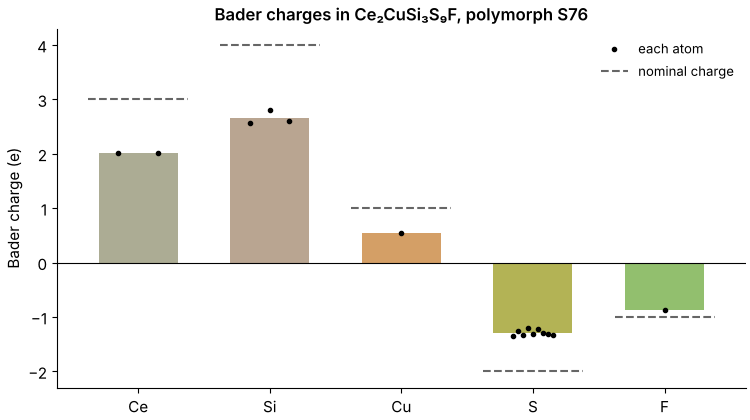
The Bader charge of each atom (dots) and each element's mean (bars), with the assumed nominal charges (dashed).

Neighbours are pairs with no third atom in the sphere that they span, and within 1.2 times either atom's nearest distance, with each distance scaled by the two covalent radii. A contact with under a fifth of the density of the densest one between the same elements is left out, as is one whose line dips twice. Along each pair's straight line the density of all electrons was interpolated, and its least value found. That lies close to the bond critical point of an unbent bond. It is low where closed shells touch, and higher where electrons are shared. Its place divides the distance into two radii.

| Pair | Distance (Å) | In the cell | Least density (e/Å³) | First radius (Å) | Second radius (Å) |
| --- | --- | --- | --- | --- | --- |
| Si2–F | 1.598 | 1 | 1.024 | 0.67 | 0.93 |
| Si2–S2 | 2.078 | 1 | 0.778 | 0.77 | 1.31 |
| Si3–S3 | 2.082 | 1 | 0.761 | 0.77 | 1.31 |
| Si2–S9 | 2.094 | 1 | 0.752 | 0.75 | 1.34 |
| Si1–S4 | 2.098 | 1 | 0.745 | 0.78 | 1.32 |
| Si3–S8 | 2.101 | 1 | 0.738 | 0.76 | 1.34 |
| Si1–S6 | 2.104 | 1 | 0.742 | 0.78 | 1.33 |
| Si2–S5 | 2.104 | 1 | 0.730 | 0.76 | 1.35 |
| Si3–S7 | 2.107 | 1 | 0.735 | 0.76 | 1.35 |
| Si1–S7 | 2.127 | 1 | 0.705 | 0.77 | 1.36 |
| Si3–S1 | 2.162 | 1 | 0.660 | 0.78 | 1.38 |
| Si1–S1 | 2.194 | 1 | 0.620 | 0.79 | 1.40 |
| Cu–S4 | 2.205 | 1 | 0.598 | 1.01 | 1.19 |
| Cu–S6 | 2.213 | 1 | 0.578 | 1.02 | 1.20 |
| Cu–S2 | 2.247 | 1 | 0.546 | 1.03 | 1.21 |
| Ce1–S6 | 2.815 | 1 | 0.319 | 1.41 | 1.41 |
| Ce2–S4 | 2.830 | 1 | 0.294 | 1.42 | 1.42 |
| Ce1–S5 | 2.910 | 1 | 0.279 | 1.46 | 1.46 |
| Ce2–S8 | 2.963 | 1 | 0.243 | 1.45 | 1.51 |
| Ce1–S9 | 2.978 | 1 | 0.241 | 1.46 | 1.52 |
| Ce2–S2 | 3.009 | 1 | 0.218 | 1.47 | 1.53 |
| Ce2–S3 | 3.021 | 1 | 0.219 | 1.48 | 1.54 |
| Ce2–S5 | 3.067 | 1 | 0.197 | 1.50 | 1.56 |
| Ce2–S9 | 3.071 | 1 | 0.194 | 1.50 | 1.57 |
| Ce1–S3 | 3.087 | 1 | 0.186 | 1.51 | 1.57 |
| Ce1–S8 | 3.106 | 1 | 0.181 | 1.52 | 1.58 |
| Ce2–S5 | 3.118 | 1 | 0.169 | 1.53 | 1.59 |
| Ce1–S1 | 3.167 | 1 | 0.147 | 1.55 | 1.62 |
| Ce1–S3 | 3.186 | 1 | 0.147 | 1.56 | 1.62 |
| Ce1–S8 | 3.203 | 1 | 0.141 | 1.57 | 1.63 |
| Ce2–S9 | 3.324 | 1 | 0.110 | 1.63 | 1.70 |
| Ce1–Si2 | 3.488 | 1 | 0.114 | 1.67 | 1.81 |
| Ce2–Si3 | 3.631 | 1 | 0.106 | 1.71 | 1.92 |

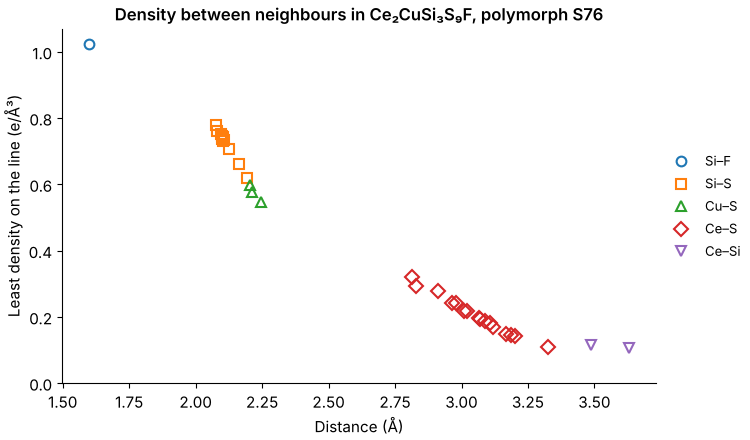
The least electron density on the straight line between each pair of neighbours, against their distance.

This is the density in e/Å³ along the densest contact of each pair of elements, against the share of the way from the first atom to the second.

| Share | Si–F, 1.60 Å | Si–S, 2.08 Å | Cu–S, 2.20 Å | Ce–S, 2.81 Å | Ce–Si, 3.49 Å |
| --- | --- | --- | --- | --- | --- |
| 0.15 | 36.5 | 16.8 | 31.2 | 20.9 | 7.64 |
| 0.20 | 15.4 | 5.1 | 13.2 | 5.43 | 2.65 |
| 0.25 | 6.15 | 1.76 | 5.18 | 2.54 | 1.37 |
| 0.30 | 2.61 | 0.934 | 2.17 | 1.51 | 0.656 |
| 0.35 | 1.38 | 0.782 | 1.09 | 0.878 | 0.31 |
| 0.40 | 1.04 | 0.794 | 0.706 | 0.524 | 0.166 |
| 0.45 | 1.06 | 0.849 | 0.602 | 0.36 | 0.12 |
| 0.50 | 1.26 | 0.931 | 0.625 | 0.319 | 0.116 |
| 0.55 | 1.61 | 1.04 | 0.734 | 0.362 | 0.134 |
| 0.60 | 2.16 | 1.17 | 0.896 | 0.475 | 0.168 |
| 0.65 | 2.98 | 1.3 | 1.09 | 0.665 | 0.216 |
| 0.70 | 4.22 | 1.45 | 1.3 | 0.925 | 0.278 |
| 0.75 | 6.01 | 1.78 | 1.57 | 1.23 | 0.349 |
| 0.80 | 8.41 | 3.73 | 2.86 | 1.55 | 0.479 |
| 0.85 | 11.4 | 14.4 | 10.9 | 3.44 | 1.51 |

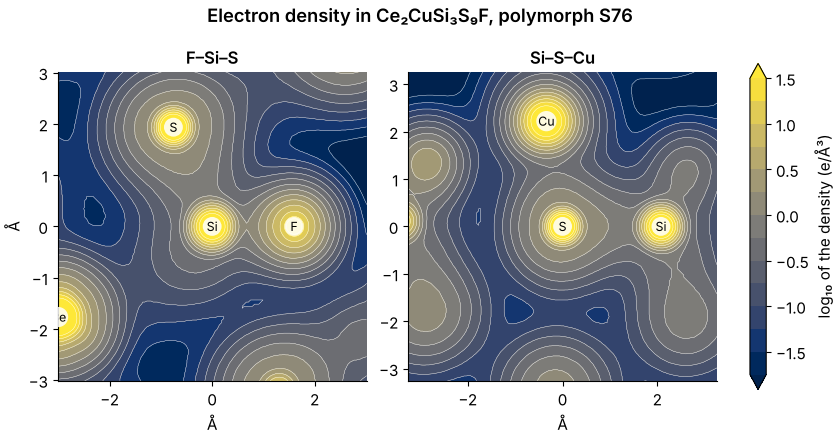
The density of all electrons in planes through F–Si–S and Si–S–Cu, with contours a quarter of a decade apart. Atoms within 0.35 Å of a plane are labelled.

The electron localisation function, ELF, is near 1 where electrons pair, 0.5 in a uniform gas, and near 0 between closed shells. It was found from the smooth valence orbitals, as the mean of the two spins', on a grid of 36×40×64 points, so it is only qualitative near a nucleus, and means nothing inside the cores. These are its values along the same lines.

| Share | Si–F | Si–S | Cu–S | Ce–S | Ce–Si |
| --- | --- | --- | --- | --- | --- |
| 0.25 | 0.25 | 0.69 | 0.10 | 0.88 | 0.85 |
| 0.30 | 0.41 | 0.83 | 0.16 | 0.85 | 0.68 |
| 0.35 | 0.57 | 0.88 | 0.17 | 0.72 | 0.31 |
| 0.40 | 0.69 | 0.90 | 0.17 | 0.45 | 0.09 |
| 0.45 | 0.75 | 0.91 | 0.28 | 0.25 | 0.06 |
| 0.50 | 0.79 | 0.90 | 0.52 | 0.27 | 0.08 |
| 0.55 | 0.81 | 0.89 | 0.74 | 0.51 | 0.14 |
| 0.60 | 0.82 | 0.88 | 0.85 | 0.77 | 0.22 |
| 0.65 | 0.82 | 0.84 | 0.87 | 0.88 | 0.31 |
| 0.70 | 0.79 | 0.78 | 0.85 | 0.90 | 0.38 |
| 0.75 | 0.74 | 0.64 | 0.79 | 0.89 | 0.39 |

| Pair | Mean ELF where the density is least |
| --- | --- |
| Si–F | 0.72 |
| Si–S | 0.88 |
| Cu–S | 0.31 |
| Ce–S | 0.18 |
| Ce–Si | 0.06 |

Only the outer shell of Si counts in this ELF, which raises it beside that element even where a bond is ionic. A high value there doesn't show covalent bonding.

Its maxima above 0.6 that lie over 0.45 Å from every nucleus mark bonding pairs, lone pairs, or the closed outer shell of an anion or a cation. One this close to a heavy atom can lie inside its core. In a void with almost no density the function is unreliable. Those over 0.5 Å beyond the nearest atom's covalent radius aren't listed. This is the highest beside each site.

| Nearest site | ELF | Fractional position | Distance (Å) | Next nearest | Its distance (Å) |
| --- | --- | --- | --- | --- | --- |
| S7 | 0.94 | 0.167 0.750 0.266 | 0.87 | Si3 | 2.50 |
| S1 | 0.93 | 0.722 0.775 0.031 | 0.84 | Ce1 | 2.39 |
| S4 | 0.93 | 0.778 0.625 0.422 | 0.91 | S7 | 2.60 |
| S9 | 0.92 | 0.750 0.825 0.672 | 0.83 | Ce2 | 2.52 |
| S5 | 0.92 | 0.722 0.450 0.688 | 0.90 | Ce2 | 2.23 |
| S3 | 0.92 | 0.417 0.300 0.938 | 0.84 | Ce1 | 2.36 |
| S8 | 0.92 | 0.417 0.950 0.938 | 0.90 | Ce1 | 2.32 |
| S2 | 0.92 | 0.444 0.100 0.656 | 0.88 | Si2 | 2.56 |
| Ce1 | 0.91 | 0.750 0.225 0.953 | 0.76 | S6 | 2.57 |
| S6 | 0.91 | 0.583 0.150 0.141 | 0.84 | Ce1 | 2.19 |
| Ce2 | 0.91 | 0.472 0.700 0.656 | 0.80 | S4 | 2.53 |
| Si3 | 0.91 | 0.972 0.625 0.047 | 1.00 | S1 | 1.16 |
| Si2 | 0.91 | 0.194 0.150 0.578 | 0.90 | S2 | 1.18 |
| Si1 | 0.90 | 0.389 0.550 0.234 | 0.95 | S7 | 1.19 |
| F | 0.86 | 0.000 0.225 0.406 | 0.55 | Si2 | 1.97 |

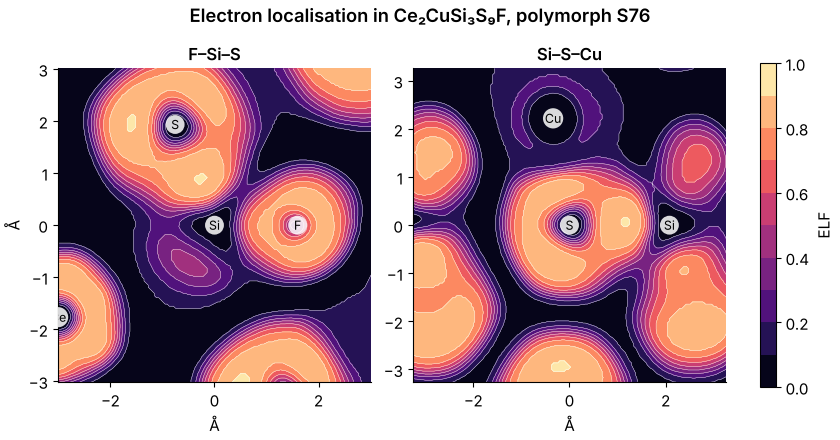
The electron localisation function of the valence electrons in planes through F–Si–S and Si–S–Cu. Atoms within 0.35 Å of a plane are labelled, and values inside their cores mean nothing. Any specks or ragged edges where the density is low are numerical noise.

VASP averages an electron's electrostatic energy in the smooth density over a small sphere round each nucleus. Between atoms of one element, a lower energy tends to bind the core electrons more tightly. It isn't a core level, which also feels exchange and correlation, and the true shape of the atom's own shells inside its sphere. So calculated core levels can split by more or less. These are VASP's values in eV, with the atoms in order of atomic number.

```
 average (electrostatic) potential at core
       1-118.9735       2 -88.6293       3 -88.4335       4 -88.5775       5-140.2633
       6-139.3044       7-139.4678       8-139.3864       9-139.4227      10-139.4524
      11-139.7836      12-139.4855      13-139.3081      14 -58.8234      15 -88.5860
      16 -88.4293
```

| Site | Energy at the core (eV) | Below the element's mean (eV) | Madelung potential of the Bader charges (V) | Of the nominal charges (V) |
| --- | --- | --- | --- | --- |
| Ce1 | -88.586 | +0.08 | -15.08 | -22.80 |
| Ce2 | -88.429 | -0.08 | -16.05 | -24.65 |
| Si1 | -88.629 | +0.08 | -22.63 | -35.02 |
| Si2 | -88.433 | -0.11 | -27.07 | -38.69 |
| Si3 | -88.578 | +0.03 | -22.62 | -34.38 |
| Cu | -58.823 | 0.00 | -8.94 | -14.83 |
| S1 | -140.263 | +0.72 | +16.70 | +25.37 |
| S2 | -139.304 | -0.24 | +12.49 | +19.05 |
| S3 | -139.468 | -0.07 | +13.97 | +21.05 |
| S4 | -139.386 | -0.16 | +11.14 | +18.59 |
| S5 | -139.423 | -0.12 | +12.97 | +18.79 |
| S6 | -139.452 | -0.09 | +12.73 | +21.10 |
| S7 | -139.784 | +0.24 | +15.20 | +23.93 |
| S8 | -139.486 | -0.06 | +13.21 | +20.03 |
| S9 | -139.308 | -0.23 | +12.63 | +18.17 |
| F | -118.974 | 0.00 | +11.97 | +15.53 |

The Madelung potentials are Ewald sums over point charges at the other nuclei. A higher one binds electrons more tightly, but it leaves out the atom's own charge and the shapes of its neighbours, so it need not follow small shifts. Their energy, E = ½ Σ qV, is -13.36 eV per atom with the Bader charges and -30.54 with the nominal ones.

## Thermal expansion and heat capacity of polymorph S76

The phonons here are calculated in the learned interatomic potential that was used for the structure search.

A harmonic crystal doesn't expand. A real one does because its frequencies change with strain, so that straining it can lower the phonons' free energy at the cost of some elastic energy. Two routes are taken. The first expands to first order about the static structure, which gives every direction. The second finds the least of the free energy over several volumes, which also gives the bulk modulus against temperature, but it keeps the static shape of the cell at each volume. Neither includes the change of frequency that the phonons' own amplitudes bring.

### Polymorph S76

The structure (P1, 16 atoms) was taken from DFT and relaxed again in the learned potential, since phonons need a structure at rest in the forces that are used. Its volume went from 22.011 to 21.833 Å³ per atom, a change of −0.8%, and the furthest that an atom moved within the cell was 0.058 Å. The conventional cell is then a = 5.479, b = 6.375 and c = 10.256 Å, with α = 90.3°, β = 102.7° and γ = 90.8°.

The force constants come from moving each of the 16 atoms of the primitive cell by ±0.02 Å along three axes, in a supercell of 2032 atoms whose shortest repeat is 36.9 Å. On a mesh of 14×12×8 wave vectors, which avoids Γ, the frequencies reach 26.63 THz and average 7.88 THz. The lowest is 0.23 THz, so none is imaginary.

The mesh's modes are spread as follows, per atom of the crystal. Each mode is divided among the elements by their shares of its kinetic energy.

| Frequency (THz) | All | F | Si | S | Cu | Ce |
| --- | --- | --- | --- | --- | --- | --- |
| 0.00 to 0.89 | 0.0158 | 0.0004 | 0.0016 | 0.0059 | 0.0013 | 0.0066 |
| 0.89 to 1.78 | 0.2268 | 0.0055 | 0.0131 | 0.0832 | 0.0193 | 0.1057 |
| 1.78 to 2.66 | 0.3364 | 0.0113 | 0.0178 | 0.1063 | 0.0766 | 0.1243 |
| 2.66 to 3.55 | 0.2128 | 0.0256 | 0.0181 | 0.0897 | 0.0316 | 0.0477 |
| 3.55 to 4.44 | 0.2551 | 0.0228 | 0.0275 | 0.1508 | 0.0194 | 0.0346 |
| 4.44 to 5.33 | 0.1894 | 0.0099 | 0.0254 | 0.1243 | 0.0033 | 0.0265 |
| 5.33 to 6.21 | 0.2179 | 0.0088 | 0.0265 | 0.1639 | 0.0064 | 0.0123 |
| 6.21 to 7.10 | 0.2340 | 0.0150 | 0.0290 | 0.1751 | 0.0067 | 0.0082 |
| 7.10 to 7.99 | 0.2001 | 0.0126 | 0.0296 | 0.1492 | 0.0046 | 0.0042 |
| 7.99 to 8.88 | 0.2115 | 0.0236 | 0.0282 | 0.1475 | 0.0101 | 0.0021 |
| 8.88 to 9.77 | 0.0876 | 0.0100 | 0.0080 | 0.0656 | 0.0034 | 0.0006 |
| 9.77 to 10.65 | 0.0625 | 0.0002 | 0.0012 | 0.0555 | 0.0042 | 0.0013 |
| 10.65 to 11.54 | 0.0227 | 0.0000 | 0.0015 | 0.0210 | 0.0002 | 0.0000 |
| 11.54 to 12.43 | 0.0413 | 0.0000 | 0.0030 | 0.0380 | 0.0002 | 0.0001 |
| 12.43 to 13.32 | 0.0610 | 0.0000 | 0.0014 | 0.0595 | 0.0000 | 0.0000 |
| 13.32 to 14.21 | 0.0816 | 0.0070 | 0.0153 | 0.0592 | 0.0000 | 0.0000 |
| 14.21 to 15.09 | 0.0434 | 0.0001 | 0.0203 | 0.0230 | 0.0000 | 0.0001 |
| 15.09 to 15.98 | 0.0625 | 0.0000 | 0.0350 | 0.0275 | 0.0000 | 0.0000 |
| 15.98 to 16.87 | 0.1220 | 0.0002 | 0.0734 | 0.0483 | 0.0000 | 0.0002 |
| 16.87 to 17.76 | 0.1475 | 0.0001 | 0.0905 | 0.0567 | 0.0000 | 0.0002 |
| 17.76 to 18.64 | 0.1053 | 0.0003 | 0.0680 | 0.0369 | 0.0000 | 0.0001 |
| 18.64 to 19.53 | 0.0002 | 0.0000 | 0.0001 | 0.0001 | 0.0000 | 0.0000 |
| 25.75 to 26.64 | 0.0625 | 0.0341 | 0.0281 | 0.0003 | 0.0000 | 0.0000 |

#### Heat capacity and entropy

With x = hν/kT, a mode adds k·x²eˣ/(eˣ − 1)² to the heat capacity, k[x/(eˣ − 1) − ln(1 − e⁻ˣ)] to the entropy, and hν/2 + kT ln(1 − e⁻ˣ) to the free energy. These are averaged over the mesh, and given per atom. The mean square frequency is 95.23 THz², which corresponds to a Debye temperature of (h/k)·√(5⟨ν²⟩/3) = 605 K.

| T (K) | Free energy (meV) | Energy (meV) | Entropy (k) | Cv (k) | Cv (J/(g K)) |
| --- | --- | --- | --- | --- | --- |
| 0 | 48.89 | 48.89 | 0.0000 | 0.0000 | 0.0000 |
| 30 | 48.77 | 49.21 | 0.1701 | 0.3630 | 0.0656 |
| 40 | 48.56 | 49.60 | 0.3006 | 0.5524 | 0.0999 |
| 50 | 48.24 | 50.15 | 0.4434 | 0.7325 | 0.1325 |
| 75 | 46.89 | 52.18 | 0.8184 | 1.1308 | 0.2045 |
| 100 | 44.72 | 54.97 | 1.1892 | 1.4496 | 0.2622 |
| 125 | 41.78 | 58.37 | 1.5408 | 1.7021 | 0.3078 |
| 150 | 38.10 | 62.27 | 1.8697 | 1.9047 | 0.3445 |
| 200 | 28.74 | 71.16 | 2.4615 | 2.2037 | 0.3985 |
| 250 | 17.00 | 81.12 | 2.9763 | 2.4053 | 0.4350 |
| 300 | 3.18 | 91.80 | 3.4279 | 2.5441 | 0.4601 |
| 350 | −12.47 | 102.98 | 3.8278 | 2.6420 | 0.4778 |
| 400 | −29.74 | 114.53 | 4.1855 | 2.7129 | 0.4906 |
| 450 | −48.48 | 126.33 | 4.5082 | 2.7654 | 0.5001 |
| 500 | −68.55 | 138.34 | 4.8017 | 2.8051 | 0.5073 |
| 600 | −112.22 | 162.77 | 5.3184 | 2.8600 | 0.5172 |
| 700 | −160.00 | 187.57 | 5.7621 | 2.8949 | 0.5236 |
| 800 | −211.36 | 212.63 | 6.1503 | 2.9184 | 0.5278 |
| 900 | −265.88 | 237.85 | 6.4950 | 2.9349 | 0.5308 |
| 1000 | −323.20 | 263.20 | 6.8049 | 2.9469 | 0.5330 |

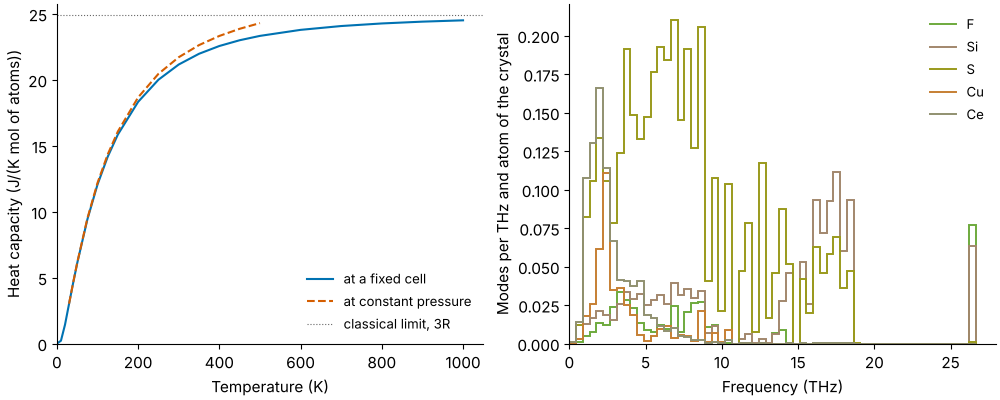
The lattice's heat capacity in S76 (left), and the density of the phonons from which it comes, divided among the elements by their shares of each mode's kinetic energy (right). The curve at constant pressure ends before the strain from warming passes 1.7% in the mean or 3% in one direction.

#### Stiffness

The cell was strained by ±0.6% in each of the six Voigt directions, with shears as engineering strains, and its atoms were relaxed each time. x, y and z are the Cartesian axes in which the conventional cell's unit vectors are a = (1.000, −0.002, 0.000), b = (−0.016, −1.000, 0.003), c = (−0.220, 0.006, −0.975). Stresses are in GPa, and positive in tension.

| Strain | xx | yy | zz | yz | xz | xy | Energy (meV/atom) | Largest shift (Å) |
| --- | --- | --- | --- | --- | --- | --- | --- | --- |
| +xx | 0.512 | 0.081 | 0.185 | 0.004 | −0.008 | −0.038 | 0.212 | 0.012 |
| −xx | −0.556 | −0.091 | −0.193 | −0.004 | 0.005 | 0.037 | 0.224 | 0.010 |
| +yy | 0.084 | 0.570 | 0.130 | 0.006 | −0.045 | −0.025 | 0.234 | 0.027 |
| −yy | −0.089 | −0.584 | −0.131 | −0.003 | 0.046 | 0.026 | 0.238 | 0.028 |
| +zz | 0.184 | 0.128 | 0.432 | 0.035 | −0.054 | −0.012 | 0.177 | 0.025 |
| −zz | −0.194 | −0.132 | −0.440 | −0.035 | 0.054 | 0.014 | 0.180 | 0.025 |
| +yz | 0.003 | 0.006 | 0.033 | 0.086 | 0.003 | 0.000 | 0.035 | 0.010 |
| −yz | −0.004 | −0.004 | −0.036 | −0.084 | −0.002 | 0.001 | 0.034 | 0.010 |
| +xz | −0.008 | −0.045 | −0.056 | 0.003 | 0.106 | −0.001 | 0.044 | 0.020 |
| −xz | 0.004 | 0.048 | 0.052 | −0.003 | −0.114 | 0.000 | 0.045 | 0.019 |
| +xy | −0.042 | −0.028 | −0.014 | −0.001 | −0.001 | 0.061 | 0.025 | 0.014 |
| −xy | 0.033 | 0.024 | 0.013 | 0.000 | 0.001 | −0.063 | 0.025 | 0.014 |

Each column of the stiffness is the difference between two such stresses over 0.012. So C₁₁ = (0.512 − (−0.556))/0.012 = 89.0 GPa. Making the matrix symmetric and giving it the relaxed structure's symmetry changes no entry by more than 0.1 GPa.

| C (GPa) | xx | yy | zz | yz | xz | xy |
| --- | --- | --- | --- | --- | --- | --- |
| xx | 89.0 | 14.4 | 31.5 | 0.6 | −1.0 | −6.2 |
| yy | 14.4 | 96.2 | 21.7 | 0.8 | −7.7 | −4.3 |
| zz | 31.5 | 21.7 | 72.7 | 5.8 | −9.0 | −2.3 |
| yz | 0.6 | 0.8 | 5.8 | 14.1 | 0.5 | −0.1 |
| xz | −1.0 | −7.7 | −9.0 | 0.5 | 18.3 | −0.1 |
| xy | −6.2 | −4.3 | −2.3 | −0.1 | −0.1 | 10.3 |

Its least eigenvalue is 9.7 GPa, so it resists every strain. Its inverse is the compliance S, and one over the sum of S's upper left nine entries is the static bulk modulus under even pressure, 39.2 GPa.

#### Grüneisen parameters

The force constants were calculated again in each of the twelve strained cells. A mode with eigenvector e and angular frequency ω then has γᵢ = −⟨e|∂D/∂εᵢ|e⟩/(2ω²) = −∂ln ω/∂εᵢ, where D is the dynamical matrix, and its volume parameter is the mean of γ along x, y and z. The optical modes at Γ are these. Modes within 0.005 THz share their mean. No separate long-range electric term is added to the phonons, so the splitting of longitudinal from transverse optical modes is missing at Γ and rough near it.

| Mode | THz | Mostly | γ xx | γ yy | γ zz | γ volume |
| --- | --- | --- | --- | --- | --- | --- |
| 4 | 1.43 | Ce 50% | 5.37 | −2.46 | −0.32 | 0.86 |
| 5 | 1.47 | Ce 65% | 4.20 | −1.47 | 0.38 | 1.04 |
| 6 | 1.78 | S 37% | 1.63 | −5.04 | −0.09 | −1.17 |
| 7 | 1.93 | Ce 41% | 4.38 | −1.25 | −0.05 | 1.03 |
| 8 | 2.06 | S 71% | 0.68 | −1.27 | −1.37 | −0.65 |
| 9 | 2.34 | Cu 54% | 2.88 | −1.18 | −0.15 | 0.52 |
| 10 | 2.55 | Ce 34% | 0.89 | 1.31 | 1.33 | 1.18 |
| 11 | 2.81 | Ce 60% | 1.55 | −1.20 | 0.73 | 0.36 |
| 12 | 3.18 | S 31% | 5.91 | −3.71 | 1.46 | 1.22 |
| 13 | 3.32 | S 36% | 3.86 | 0.09 | 0.94 | 1.63 |
| 14 | 3.59 | S 60% | 2.85 | −1.70 | 0.34 | 0.50 |
| 15 | 3.84 | S 67% | 0.97 | 0.06 | 1.13 | 0.72 |
| 16 | 4.00 | S 67% | 1.37 | −0.81 | 0.70 | 0.42 |
| 17 | 4.18 | S 70% | 0.66 | 0.16 | 1.77 | 0.87 |
| 18 | 4.40 | S 62% | 0.82 | 0.01 | 2.17 | 1.00 |
| 19 | 4.69 | S 68% | 1.41 | 0.29 | 1.59 | 1.09 |
| 20 | 4.99 | S 51% | 0.67 | 0.68 | 1.27 | 0.87 |
| 21 | 5.26 | S 78% | 1.13 | 0.04 | 1.26 | 0.81 |
| 22 | 5.45 | S 82% | 2.08 | 0.45 | 1.49 | 1.34 |
| 23 | 5.88 | S 86% | 0.71 | −0.32 | 1.78 | 0.72 |
| 24 | 6.15 | S 62% | 1.06 | −0.19 | 0.73 | 0.53 |
| 25 | 6.57 | S 77% | 2.45 | −0.33 | 1.10 | 1.07 |
| 26 | 6.76 | S 62% | 1.20 | −0.35 | 0.48 | 0.44 |
| 27 | 6.81 | S 81% | 1.44 | 0.02 | 0.60 | 0.69 |
| 28 | 7.37 | S 73% | 0.80 | 0.92 | 1.51 | 1.08 |
| 29 | 7.54 | S 63% | 0.10 | 0.04 | 0.71 | 0.28 |
| 30 | 7.81 | S 81% | −0.09 | 0.82 | 0.41 | 0.38 |
| 31 | 8.29 | S 68% | 0.09 | 0.49 | 0.26 | 0.28 |
| 32 | 8.62 | S 77% | 0.32 | 0.83 | 0.93 | 0.69 |
| 33 | 8.78 | S 73% | 0.44 | 0.20 | 0.75 | 0.46 |
| 34 | 8.95 | S 63% | 0.77 | −0.07 | 0.24 | 0.32 |
| 35 | 9.29 | S 77% | 0.06 | 0.15 | 0.86 | 0.36 |
| 36 | 10.37 | S 87% | 0.31 | 1.11 | 1.18 | 0.87 |
| 37 | 11.40 | S 93% | 0.49 | 0.21 | 0.59 | 0.43 |
| 38 | 12.95 | S 99% | 0.45 | 0.78 | 0.31 | 0.51 |
| 39 | 13.96 | S 71% | 0.36 | 0.76 | 0.36 | 0.49 |
| 40 | 14.08 | S 63% | 0.44 | 0.40 | 0.57 | 0.47 |
| 41 | 15.24 | Si 55% | 0.80 | 0.43 | 0.56 | 0.59 |
| 42 | 16.21 | Si 61% | 0.22 | 0.98 | 0.32 | 0.51 |
| 43 | 16.31 | Si 60% | 0.45 | 0.61 | 0.44 | 0.50 |
| 44 | 16.69 | Si 63% | 0.17 | 0.81 | 0.35 | 0.45 |
| 45 | 17.25 | Si 62% | 0.40 | 0.56 | 0.44 | 0.47 |
| 46 | 17.60 | Si 60% | 0.48 | 0.16 | −0.04 | 0.20 |
| 47 | 18.30 | Si 64% | 0.44 | 0.68 | 0.20 | 0.44 |
| 48 | 26.50 | F 55% | 0.01 | 0.16 | 0.16 | 0.11 |

Over the whole mesh, with the branches numbered by frequency at each wave vector:

| Branch | Range (THz) | Mean γ | Its standard deviation | Heat capacity at 300 K (k) | Mostly |
| --- | --- | --- | --- | --- | --- |
| 1 | 0.23 to 1.30 | 0.67 | 1.57 | 0.998 | Ce 46% |
| 2 | 0.31 to 1.47 | 0.59 | 1.00 | 0.997 | Ce 51% |
| 3 | 0.43 to 1.78 | 0.58 | 1.03 | 0.995 | Ce 43% |
| 4 | 1.33 to 2.02 | 0.76 | 0.94 | 0.994 | Ce 45% |
| 5 | 1.47 to 2.11 | 1.21 | 0.94 | 0.993 | Ce 47% |
| 6 | 1.74 to 2.27 | 1.17 | 0.88 | 0.991 | Ce 47% |
| 7 | 1.83 to 2.42 | 1.04 | 0.71 | 0.990 | Ce 39% |
| 8 | 2.05 to 2.56 | 0.73 | 0.43 | 0.988 | Cu 38% |
| 9 | 2.30 to 2.74 | 0.69 | 0.36 | 0.987 | S 33% |
| 10 | 2.51 to 3.14 | 0.81 | 0.33 | 0.984 | S 37% |
| 11 | 2.71 to 3.26 | 0.83 | 0.37 | 0.981 | S 35% |
| 12 | 3.03 to 3.41 | 0.75 | 0.39 | 0.978 | S 48% |
| 13 | 3.29 to 3.74 | 0.82 | 0.50 | 0.974 | S 55% |
| 14 | 3.40 to 3.90 | 0.68 | 0.33 | 0.971 | S 56% |
| 15 | 3.70 to 4.08 | 0.59 | 0.24 | 0.968 | S 61% |
| 16 | 3.86 to 4.31 | 0.63 | 0.21 | 0.964 | S 53% |
| 17 | 4.16 to 4.68 | 0.88 | 0.29 | 0.960 | S 63% |
| 18 | 4.29 to 4.81 | 0.82 | 0.24 | 0.956 | S 59% |
| 19 | 4.65 to 5.24 | 0.96 | 0.18 | 0.948 | S 73% |
| 20 | 5.00 to 5.78 | 0.98 | 0.24 | 0.942 | S 71% |
| 21 | 5.25 to 5.94 | 1.00 | 0.28 | 0.937 | S 75% |
| 22 | 5.45 to 6.11 | 1.11 | 0.16 | 0.932 | S 75% |
| 23 | 5.75 to 6.26 | 0.86 | 0.23 | 0.926 | S 77% |
| 24 | 6.08 to 6.46 | 0.87 | 0.21 | 0.920 | S 75% |
| 25 | 6.27 to 6.70 | 0.98 | 0.18 | 0.915 | S 77% |
| 26 | 6.69 to 6.90 | 0.69 | 0.14 | 0.907 | S 72% |
| 27 | 6.81 to 7.04 | 0.72 | 0.14 | 0.904 | S 73% |
| 28 | 7.08 to 7.55 | 0.79 | 0.14 | 0.893 | S 75% |
| 29 | 7.43 to 7.69 | 0.47 | 0.10 | 0.886 | S 72% |
| 30 | 7.48 to 8.00 | 0.54 | 0.11 | 0.881 | S 76% |
| 31 | 7.82 to 8.42 | 0.34 | 0.08 | 0.869 | S 70% |
| 32 | 8.26 to 8.68 | 0.37 | 0.07 | 0.861 | S 69% |
| 33 | 8.57 to 8.78 | 0.47 | 0.26 | 0.853 | S 69% |
| 34 | 8.80 to 9.15 | 0.51 | 0.22 | 0.847 | S 72% |
| 35 | 9.29 to 9.52 | 0.38 | 0.02 | 0.830 | S 78% |
| 36 | 10.18 to 10.45 | 0.87 | 0.01 | 0.802 | S 89% |
| 37 | 11.34 to 12.00 | 0.45 | 0.01 | 0.754 | S 92% |
| 38 | 12.38 to 12.95 | 0.53 | 0.06 | 0.717 | S 97% |
| 39 | 13.60 to 14.04 | 0.50 | 0.04 | 0.676 | S 78% |
| 40 | 14.07 to 14.45 | 0.44 | 0.01 | 0.659 | S 53% |
| 41 | 15.22 to 15.65 | 0.53 | 0.04 | 0.616 | Si 56% |
| 42 | 16.21 to 16.32 | 0.51 | 0.02 | 0.585 | Si 59% |
| 43 | 16.30 to 16.93 | 0.46 | 0.02 | 0.570 | Si 60% |
| 44 | 16.70 to 17.36 | 0.46 | 0.01 | 0.556 | Si 62% |
| 45 | 17.26 to 17.59 | 0.43 | 0.04 | 0.544 | Si 62% |
| 46 | 17.60 to 18.14 | 0.24 | 0.03 | 0.528 | Si 62% |
| 47 | 18.22 to 18.66 | 0.44 | 0.02 | 0.511 | Si 66% |
| 48 | 26.40 to 26.63 | 0.10 | 0.00 | 0.267 | F 55% |

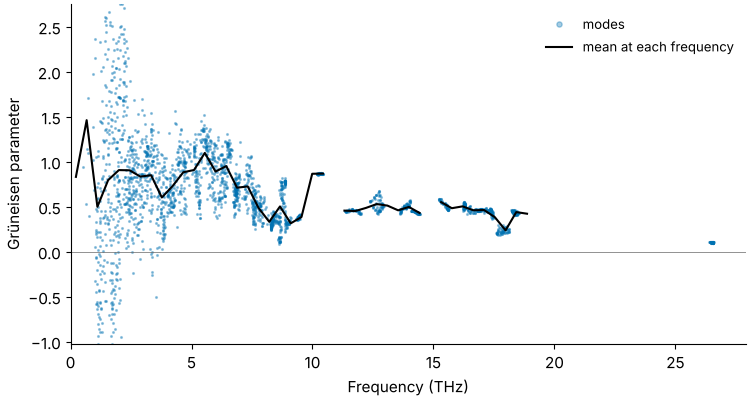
The volume Grüneisen parameters of 2,500 modes of S76 picked at random from the mesh, of which 22 lie outside the plot. A positive one softens as the crystal swells. Modes with a negative one hold 4.3% of the heat capacity at 300 K.

#### Expansion to first order

Warming at a fixed cell builds up a thermal pressure, positive in compression, whose slope with temperature is Σ c·γᵢ/V over the modes, where c is a mode's heat capacity. Letting the cell yield turns that into α = S·Σ c·γ/V. At 300 K, Cv = 2.5441 k per atom and V = 21.833 Å³ per atom, so Cv/V = 1.6088 MPa/K.

| Direction | γ, weighted by heat capacity | Thermal pressure's slope (MPa/K) | α (10⁻⁶/K) |
| --- | --- | --- | --- |
| xx | 1.541 | 2.479 | 29.66 |
| yy | −0.082 | −0.133 | −1.71 |
| zz | 0.660 | 1.062 | 8.59 |
| yz | 0.152 | 0.244 | 11.32 |
| xz | 0.435 | 0.700 | 43.50 |
| xy | 0.253 | 0.406 | 59.05 |

The first three add up to a volume coefficient of 36.5×10⁻⁶/K, and the shears are engineering strains. The tensor's principal values are −21.2, 0.7, 57.1×10⁻⁶/K. Zero-point motion alone swells the static cell by 0.54% in volume. The heat capacity at constant pressure adds T·V·α·C·α, which is 0.0665 k per atom at 300 K.

| T (K) | γ = αBV/Cv | α along a (10⁻⁶/K) | along b | along c | α volume | Volume over the static one (%) | Cp (J/(K mol of atoms)) |
| --- | --- | --- | --- | --- | --- | --- | --- |
| 30 | 1.327 | 10.72 | −1.53 | 2.12 | 7.76 | 0.543 | 3.024 |
| 40 | 1.297 | 14.64 | −1.91 | 4.05 | 11.54 | 0.553 | 4.609 |
| 50 | 1.256 | 17.60 | −2.17 | 5.95 | 14.83 | 0.566 | 6.120 |
| 75 | 1.159 | 22.24 | −2.45 | 9.86 | 21.12 | 0.611 | 9.476 |
| 100 | 1.087 | 24.75 | −2.40 | 12.57 | 25.39 | 0.670 | 12.177 |
| 125 | 1.035 | 26.25 | −2.21 | 14.41 | 28.39 | 0.737 | 14.330 |
| 150 | 0.997 | 27.25 | −1.97 | 15.70 | 30.59 | 0.811 | 16.068 |
| 200 | 0.944 | 28.46 | −1.48 | 17.31 | 33.54 | 0.972 | 18.662 |
| 250 | 0.912 | 29.16 | −1.08 | 18.23 | 35.36 | 1.145 | 20.445 |
| 300 | 0.891 | 29.59 | −0.78 | 18.80 | 36.55 | 1.325 | 21.705 |
| 350 | 0.877 | 29.88 | −0.56 | 19.18 | 37.35 | 1.510 | 22.625 |
| 400 | 0.867 | 30.08 | −0.40 | 19.44 | 37.92 | 1.698 | 23.319 |
| 450 | 0.860 | 30.22 | −0.28 | 19.62 | 38.33 | 1.889 | 23.859 |
| 500 | 0.855 | 30.32 | −0.19 | 19.76 | 38.64 | 2.081 | 24.293 |

Under 30 K the mesh is too coarse for the few modes that count. By 600 K the strain from warming has passed 1.7% in the mean or 3% in one direction, and a theory of first order gives no value.

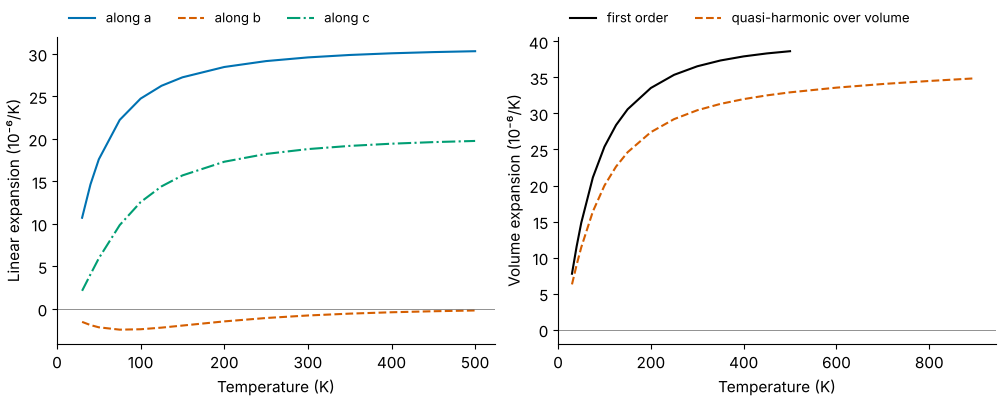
The coefficients of thermal expansion of S76, along the conventional cell's axes to first order (left) and of its volume (right). The first-order curves end before the strain from warming passes 1.7% in the mean or 3% in one direction. The quasi-harmonic curve ends where its least free energy leaves the volumes in the fit, or at 1,000 K.

#### The quasi-harmonic approximation over volume

At each of these volumes the cell's shape and the atoms were relaxed in the static potential, and the phonons were calculated again. Energies are in meV per atom, the static one being measured from the static minimum.

| Change (%) | Volume (Å³/atom) | Static energy | Static pressure (GPa) | Lowest mode (THz) | Mean (THz) | Phonons' free energy at 0 K | 300 K | 600 K | 900 K | In the fit |
| --- | --- | --- | --- | --- | --- | --- | --- | --- | --- | --- |
| −3.5 | 21.069 | 3.55 | 1.545 | 0.23 | 8.031 | 49.82 | 5.21 | −108.50 | −260.41 | yes |
| −2.0 | 21.396 | 1.12 | 0.841 | 0.24 | 7.966 | 49.42 | 4.35 | −110.06 | −262.70 | yes |
| −1.0 | 21.614 | 0.27 | 0.407 | 0.23 | 7.925 | 49.16 | 3.81 | −111.05 | −264.15 | yes |
| 0.0 | 21.833 | 0.00 | 0.000 | 0.23 | 7.881 | 48.89 | 3.18 | −112.21 | −265.87 | yes |
| 1.0 | 22.051 | 0.26 | −0.379 | 0.23 | 7.833 | 48.59 | 2.41 | −113.66 | −268.02 | yes |
| 2.0 | 22.269 | 1.02 | −0.734 | 0.22 | 7.797 | 48.37 | 1.89 | −114.61 | −269.42 | yes |
| 3.5 | 22.597 | 3.02 | −1.208 | 0.23 | 7.749 | 48.07 | 1.20 | −115.89 | −271.30 | yes |
| 5.0 | 22.924 | 3.15 | −0.364 | 0.21 | 7.863 | 48.78 | 3.51 | −111.41 | −264.62 | no |
| 7.0 | 23.361 | 4.84 | −0.872 | 0.21 | 7.806 | 48.42 | 2.93 | −112.44 | −266.14 | no |
| 9.5 | 23.907 | 8.89 | −1.499 | 0.20 | 7.732 | 47.97 | 2.11 | −113.90 | −268.28 | no |

Modes that are imaginary or under 0.1 THz are left out of the sums, and take their entropy with them. So the fit uses the longest run of volumes round the static one in which a real lowest mode keeps a third of its frequency, the share that is left out changes by under 0.05%, the cell relaxed, and the results lie on smooth curves.

The static energy is fitted by a third-order Birch–Murnaghan curve, which gives the calculated pressures within 0.02 GPa, and the phonons' free energy by a parabola, which misses it at 300 K by at most 0.129 meV per atom. Their sum F is least at the equilibrium volume. There B = V·∂²F/∂V², α = (∂s/∂V)/B with s the entropy, and Cp = Cv + T·V·B·α².

| T (K) | Volume (Å³/atom) | B (GPa) | α volume (10⁻⁶/K) | The same to first order | Cp (J/(K mol of atoms)) |
| --- | --- | --- | --- | --- | --- |
| 0 | 21.9371 | 38.9 | 0.0 | 0.0 | 0.000 |
| 50 | 21.9424 | 38.8 | 11.4 | 14.8 | 6.132 |
| 75 | 21.9501 | 38.7 | 16.4 | 21.1 | 9.454 |
| 100 | 21.9604 | 38.6 | 20.0 | 25.4 | 12.114 |
| 125 | 21.9719 | 38.5 | 22.6 | 28.4 | 14.225 |
| 150 | 21.9852 | 38.3 | 24.6 | 30.6 | 15.923 |
| 200 | 22.0139 | 38.1 | 27.4 | 33.5 | 18.436 |
| 250 | 22.0452 | 37.8 | 29.2 | 35.4 | 20.140 |
| 300 | 22.0781 | 37.6 | 30.4 | 36.5 | 21.323 |
| 350 | 22.1121 | 37.3 | 31.3 | 37.4 | 22.167 |
| 400 | 22.1472 | 37.1 | 32.0 | 37.9 | 22.785 |
| 450 | 22.1828 | 36.8 | 32.5 | 38.3 | 23.251 |
| 500 | 22.2194 | 36.6 | 32.9 | 38.6 | 23.611 |
| 600 | 22.2932 | 36.1 | 33.6 | none | 24.126 |
| 700 | 22.3688 | 35.6 | 34.1 | none | 24.476 |
| 800 | 22.4456 | 35.1 | 34.5 | none | 24.732 |
| 900 | 22.5240 | 34.6 | 34.9 | none | 24.930 |

By 1000 K the least free energy has left the volumes in the fit, and no value is given.

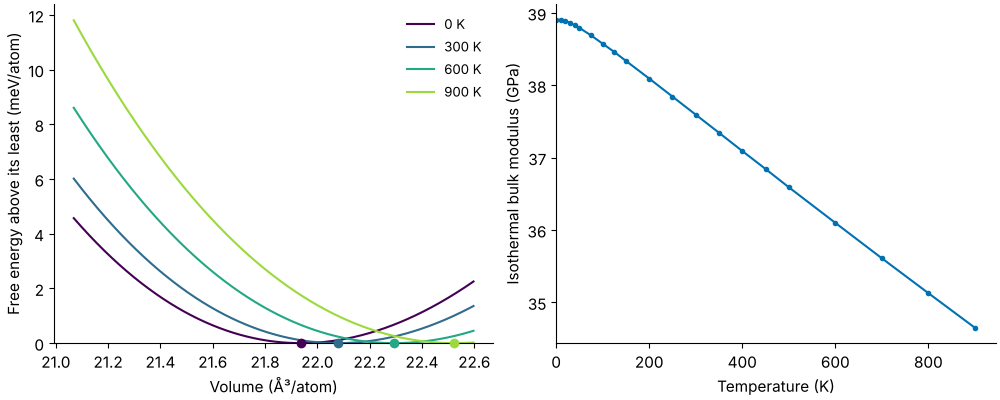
The fitted quasi-harmonic free energy of S76 against volume, each curve measured from its own lowest value, with a dot on each minimum that lies inside the range (left). The bulk modulus is the curvature at the minimum (right).

#### Error bars

The first-order calculation was repeated with a supercell of 832 atoms, a mesh of 10×8×6 and strains of ±1.0%. Its lowest mode is 0.28 THz. At 300 K the two runs give the following.

| Run | α along a (10⁻⁶/K) | along b | along c | α volume | γ = αBV/Cv | Static B (GPa) | Cp (J/(K mol of atoms)) | Entropy (J/(K mol of atoms)) |
| --- | --- | --- | --- | --- | --- | --- | --- | --- |
| Main | 29.59 | −0.78 | 18.80 | 36.55 | 0.89 | 39.24 | 21.71 | 28.50 |
| Repeated | 25.96 | 0.82 | 12.73 | 32.83 | 0.80 | 39.30 | 21.51 | 28.50 |

The fit over volume was repeated without an outer volume.

| Fit | B (GPa) | α volume (10⁻⁶/K) |
| --- | --- | --- |
| All volumes | 37.59 | 30.45 |
| Without the smallest | 39.54 | 28.97 |
| Without the largest | 34.87 | 38.38 |

| Value | Source | Arithmetic | Change |
| --- | --- | --- | --- |
| Volume expansion, first order (10⁻⁶/K) | supercell, mesh and strain | 32.83 − 36.55 | −3.72 |
| Volume expansion, first order (10⁻⁶/K) | the two theories | 30.45 − 36.55 | −6.10 |
| Volume expansion, quasi-harmonic over volume (10⁻⁶/K) | the two theories | 36.55 − 30.45 | 6.10 |
| Volume expansion, quasi-harmonic over volume (10⁻⁶/K) | the fit's range | 38.38 − 30.45 | 7.93 |
| Grüneisen parameter, αBV/Cv | supercell, mesh and strain | 0.80 − 0.89 | −0.09 |
| Grüneisen parameter, αBV/Cv | the two theories | −6.10 × 0.0244, which is BV/Cv in 10⁶ K | −0.15 |
| Cp (J/(K mol of atoms)) | supercell, mesh and strain | 21.51 − 21.71 | −0.20 |
| Cp (J/(K mol of atoms)) | the expansion's bar | 2 × 7.14/78.97 × 0.55, which is Cp − Cv; 78.97 is the sum of the principal expansions without their signs | 0.10 |
| Vibrational entropy (J/(K mol of atoms)) | supercell, mesh and strain | 28.50 − 28.50 | 0.00 |
| Static bulk modulus (GPa) | supercell, mesh and strain | 39.30 − 39.24 | 0.06 |
| Bulk modulus, quasi-harmonic over volume (GPa) | the fit's range | 34.87 − 37.59 | −2.72 |

A value's bar is the root of the sum of the squares of its changes, and at least one in the last place that is printed.

### The polymorph's values

| At 300 K | Value | Error bar | The bar covers |
| --- | --- | --- | --- |
| Volume expansion, first order (10⁻⁶/K) | 36.5 | ±7.1 | supercell, mesh and strain; the two theories |
| Volume expansion, quasi-harmonic over volume (10⁻⁶/K) | 30.4 | ±10.0 | the two theories; the fit's range |
| Grüneisen parameter, αBV/Cv | 0.89 | ±0.17 | supercell, mesh and strain; the two theories |
| Cp (J/(K mol of atoms)) | 21.71 | ±0.22 | supercell, mesh and strain; the expansion's bar |
| Vibrational entropy (J/(K mol of atoms)) | 28.50 | ±0.01 | supercell, mesh and strain |
| Static bulk modulus (GPa) | 39.2 | ±0.1 | supercell, mesh and strain |
| Bulk modulus, quasi-harmonic over volume (GPa) | 37.6 | ±2.7 | the fit's range |
| Cp (J/(g K)) | 0.472 | ±0.005 | supercell, mesh and strain; the expansion's bar |
| Debye temperature of the hot limit, from the mean square frequency (K) | 605 | not calculated | nothing |

The linear expansion of S76 at 300 K, to first order and in 10⁻⁶/K, is:

| Run | Along a | Along b | Along c | Least principal value | Middle | Greatest |
| --- | --- | --- | --- | --- | --- | --- |
| Main | 29.6 | −0.8 | 18.8 | −21.2 | 0.7 | 57.1 |
| Repeated with other settings | 26.0 | 0.8 | 12.7 | −13.3 | 1.5 | 44.6 |

As a test, six supercells were drawn from the harmonic phonons' own distribution of displacements, with zero-point motion. This is the rms force that the harmonic constants miss in them, as a share of the whole, at the first of 100, 300 and 600 K where it passes 40%. The test's supercell is smaller than the phonons', and has harmonic constants of its own. A large share need not shift an element's mean frequency much.

| T (K) | All atoms of S76 | F | Si | S | Cu | Ce |
| --- | --- | --- | --- | --- | --- | --- |
| 300 | 25% | 29% | 22% | 24% | 41% | 32% |

No bar covers anharmonicity beyond the quasi-harmonic level or the functional's error. The potential has no spins, so magnetic order, its heat capacity and its coupling to the lattice are left out. For Cu in S76 41% of the rms force isn't harmonic at 300 K, so that element's motion is rough from there. No separate long-range electric term is added to the phonons, so the splitting of longitudinal from transverse optical modes is missing at Γ and rough near it. Values above room temperature assume that the phase survives.

The route over volume fits a parabola to the phonons' free energy and entropy. On the same volumes, other polynomials give:

| T (K) | Fit | Volume expansion (10⁻⁶/K) | Bulk modulus (GPa) |
| --- | --- | --- | --- |
| 300 | Parabola, as above | 30.4 | 37.6 |
| 300 | Cubic | 29.8 | 41.4 |
| 300 | Quartic | 32.3 | 40.6 |
| 400 | Parabola, as above | 32.0 | 37.1 |
| 400 | Cubic | 28.5 | 43.4 |
| 400 | Quartic | 29.7 | 44.3 |

So these quasi-harmonic values hang on the fit's order, which no bar covers. The higher orders also follow the noise more, so they don't replace the parabola's.

## Powder patterns and thermal motion of polymorph S76

DFT here is VASP in r²SCAN+rVV10.

The phonons here are calculated in the learned interatomic potential that was used for the structure search.

A powder pattern is how a laboratory would recognise the phase. The lines' places follow from the cell by Bragg's law, λ = 2d sin θ, and their strengths from the structure factor F = Σ f·exp(−2π² g·U·g)·exp(2πi g·r), summed over the atoms. Here g is the reciprocal vector of length 1/d, r an atom's place, U its tensor of mean square displacements, and f its scattering strength. For X-rays f starts at the atomic number and falls with sin θ/λ, and for neutrons it's a fixed length, which doesn't grow with the atomic number. Both come from standard tables for neutral, natural atoms. The wavelength is set to λ = 1.5406 Å (copper Kα₁) throughout.

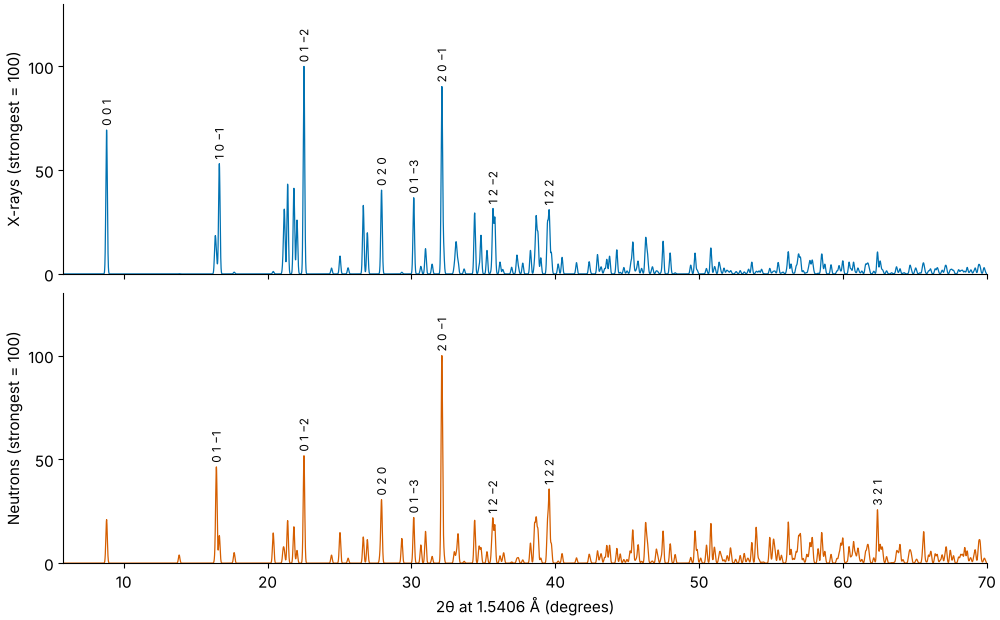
The calculated powder pattern of S76, for X-rays (top) and neutrons (bottom). Lines are given a full width of 0.12°, and some strong peaks are labelled, in the conventional cell of S76, by the reflection that adds the most at their top.

### Polymorph S76

DFT's static cell, in P1, has a = 5.521, b = 6.385 and c = 10.250 Å, with α = 90.0°, β = 102.9° and γ = 90.7°. The thermal strain comes from the learned potential's phonons in twelve strained cells. To first order it is the elastic compliance times Σ E·γ/V, where E is a mode's energy with its zero-point part, γ its Grüneisen tensor and V the volume. At 300 K that gives 0.96%, 0.05% and 0.67% along a, b and c. The cell then has a = 5.575, b = 6.388 and c = 10.319 Å, with α = 89.6°, β = 103.7° and γ = 91.8°, which is 1.3% larger in volume. The fractional coordinates are left as DFT's.

#### Thermal motion

An atom of mass m has U = Σ E·e·e*/(m·ω²), averaged over the mesh's wave vectors and summed over the branches, where E is a mode's energy with its zero-point part and e the atom's part of its eigenvector. These come from the learned potential's harmonic phonons, on a mesh of 14×12×8. A finite mesh misses a little of the longest waves' motion. At 300 K the distinct sites have the following, in Å², with B = 8π²U for the mean.

| Element and Wyckoff letter | x | y | z | Least U | Middle | Greatest | Mean U | B |
| --- | --- | --- | --- | --- | --- | --- | --- | --- |
| F a | 0.9816 | 0.8428 | 0.5601 | 0.0105 | 0.0209 | 0.0374 | 0.0229 | 1.81 |
| Si a | 0.5560 | 0.4858 | 0.7663 | 0.0084 | 0.0108 | 0.0129 | 0.0107 | 0.85 |
| Si a | 0.0283 | 0.8565 | 0.4120 | 0.0097 | 0.0107 | 0.0116 | 0.0107 | 0.84 |
| Si a | 0.1566 | 0.3855 | 0.9624 | 0.0084 | 0.0093 | 0.0100 | 0.0092 | 0.73 |
| S a | 0.7635 | 0.3486 | 0.9537 | 0.0078 | 0.0096 | 0.0252 | 0.0142 | 1.12 |
| S a | 0.4043 | 0.8390 | 0.4133 | 0.0091 | 0.0124 | 0.0333 | 0.0183 | 1.44 |
| S a | 0.2805 | 0.6535 | 0.0746 | 0.0078 | 0.0121 | 0.0171 | 0.0123 | 0.97 |
| S a | 0.6257 | 0.3438 | 0.5940 | 0.0084 | 0.0155 | 0.0170 | 0.0136 | 1.07 |
| S a | 0.8634 | 0.6011 | 0.2937 | 0.0081 | 0.0103 | 0.0175 | 0.0120 | 0.95 |
| S a | 0.6304 | 0.8092 | 0.7909 | 0.0102 | 0.0132 | 0.0472 | 0.0236 | 1.86 |
| S a | 0.1875 | 0.3788 | 0.7612 | 0.0087 | 0.0107 | 0.0359 | 0.0184 | 1.45 |
| S a | 0.2899 | 0.1244 | 0.0800 | 0.0079 | 0.0119 | 0.0164 | 0.0121 | 0.95 |
| S a | 0.8888 | 0.1360 | 0.3197 | 0.0086 | 0.0141 | 0.0197 | 0.0141 | 1.11 |
| Cu a | 0.5577 | 0.0044 | 0.6084 | 0.0161 | 0.0186 | 0.0220 | 0.0189 | 1.49 |
| Ce a | 0.7911 | 0.8863 | 0.0674 | 0.0106 | 0.0145 | 0.0182 | 0.0144 | 1.14 |
| Ce a | 0.3678 | 0.3882 | 0.3242 | 0.0090 | 0.0132 | 0.0190 | 0.0137 | 1.08 |

| T (K) | Mean U of F | Mean U of Si | Mean U of S | Mean U of Cu | Mean U of Ce |
| --- | --- | --- | --- | --- | --- |
| 0 | 0.0053 | 0.0024 | 0.0032 | 0.0030 | 0.0018 |
| 100 | 0.0091 | 0.0042 | 0.0060 | 0.0068 | 0.0049 |
| 200 | 0.0158 | 0.0071 | 0.0106 | 0.0128 | 0.0095 |
| 300 | 0.0229 | 0.0102 | 0.0154 | 0.0189 | 0.0141 |
| 400 | 0.0302 | 0.0134 | 0.0203 | 0.0251 | 0.0187 |
| 600 | 0.0449 | 0.0198 | 0.0302 | 0.0375 | 0.0280 |
| 900 | 0.0670 | 0.0294 | 0.0451 | 0.0562 | 0.0419 |

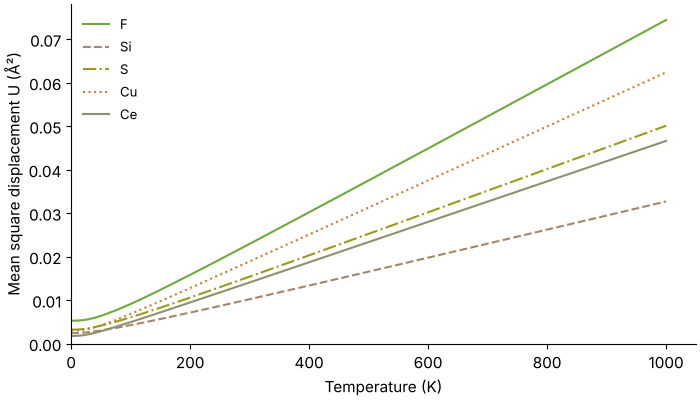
The harmonic mean square displacement along one direction in S76, averaged over directions and over each element's atoms. What remains at 0 K is zero-point motion.

#### The strongest X-ray line, worked through

For 2 0 −1, d = 2.7845 Å, so 2θ = 32.12° and sin θ/λ = 0.1796 per Å. Each element's sum is over its atoms in the calculated cell of 16, and holds their phases and thermal factors.

| Element | f (electrons) | Sum, real part | Imaginary part |
| --- | --- | --- | --- |
| F | 7.06 | −0.782 | 0.546 |
| Si | 10.08 | −1.728 | 0.822 |
| S | 11.68 | −7.545 | −0.377 |
| Cu | 24.28 | −0.946 | −0.042 |
| Ce | 47.59 | −1.776 | 0.421 |

Adding f times each sum gives |F| = 220.2 electrons. The line's strength is |F|² times the number of equivalent reflections, 2, times the Lorentz and polarisation factor (1 + cos²2θ)/(sin²θ·cos θ) = 23.4. Neutrons have the same form without the factor 1 + cos²2θ.

#### Lines

From 2θ = 3.1° to 70°, 273 distinct reflections reach 1% of the strongest for X-rays or for neutrons. These are the 150 strongest. Reflections that overlap are listed apart.

| h k l | d (Å) | 2θ (°) | Equivalents | X-ray F (electrons) | X-ray strength (strongest = 100) | Neutron F (fm) | Neutron strength (strongest = 100) |
| --- | --- | --- | --- | --- | --- | --- | --- |
| 0 0 1 | 10.0241 | 8.81 | 2 | 51.5 | 78.7 | 6.5 | 21.6 |
| 0 1 0 | 6.3848 | 13.86 | 2 | 3.5 | 0.1 | 4.4 | 4.0 |
| 1 0 0 | 5.4129 | 16.36 | 2 | 47.0 | 18.7 | 4.2 | 2.7 |
| 0 1 −1 | 5.3862 | 16.44 | 2 | 15.6 | 2.0 | 13.6 | 27.5 |
| 0 1 1 | 5.3842 | 16.45 | 2 | 27.1 | 6.1 | 11.5 | 19.7 |
| 1 0 −1 | 5.3200 | 16.65 | 2 | 85.9 | 60.3 | 9.7 | 13.6 |
| 0 0 2 | 5.0121 | 17.68 | 2 | 11.6 | 1.0 | 6.4 | 5.2 |
| 1 0 1 | 4.3506 | 20.40 | 2 | 15.9 | 1.4 | 12.4 | 15.0 |
| 1 0 −2 | 4.2093 | 21.09 | 2 | 35.9 | 6.5 | 8.2 | 6.1 |
| 1 −1 0 | 4.1932 | 21.17 | 2 | 82.1 | 33.5 | 7.4 | 5.0 |
| −1 1 1 | 4.1491 | 21.40 | 2 | 100.4 | 49.1 | 15.4 | 21.1 |
| 1 1 0 | 4.0673 | 21.83 | 2 | 100.2 | 46.8 | 14.5 | 18.0 |
| 1 1 −1 | 4.0279 | 22.05 | 2 | 80.2 | 29.4 | 8.7 | 6.3 |
| 0 1 −2 | 3.9432 | 22.53 | 2 | 117.5 | 60.4 | 19.7 | 31.1 |
| 0 1 2 | 3.9417 | 22.54 | 2 | 110.7 | 53.5 | 16.7 | 22.4 |
| 1 −1 1 | 3.6379 | 24.45 | 2 | 29.5 | 3.2 | 7.6 | 4.0 |
| 1 1 1 | 3.5542 | 25.03 | 2 | 24.2 | 2.1 | 11.2 | 8.2 |
| −1 1 2 | 3.5532 | 25.04 | 2 | 47.0 | 7.7 | 10.3 | 7.0 |
| 0 0 3 | 3.3414 | 26.66 | 2 | 110.5 | 37.5 | 15.0 | 13.0 |
| 1 0 2 | 3.3070 | 26.94 | 2 | 86.5 | 22.5 | 14.3 | 11.7 |
| 1 0 −3 | 3.2034 | 27.83 | 2 | 5.5 | 0.1 | 8.3 | 3.7 |
| 0 2 0 | 3.1924 | 27.93 | 2 | 128.3 | 45.8 | 24.1 | 30.9 |
| 0 2 −1 | 3.0422 | 29.33 | 2 | 16.2 | 0.7 | 12.2 | 7.2 |
| 0 2 1 | 3.0415 | 29.34 | 2 | 10.3 | 0.3 | 10.3 | 5.1 |
| 0 1 −3 | 2.9610 | 30.16 | 2 | 91.0 | 19.6 | 16.1 | 11.9 |
| 0 1 3 | 2.9600 | 30.17 | 2 | 89.5 | 18.9 | 11.8 | 6.4 |
| 1 −1 2 | 2.9598 | 30.17 | 2 | 38.3 | 3.5 | 9.9 | 4.5 |
| 1 1 2 | 2.9138 | 30.66 | 2 | 42.6 | 4.1 | 14.2 | 9.0 |
| −1 1 3 | 2.8840 | 30.98 | 2 | 78.7 | 13.8 | 19.0 | 15.8 |
| 1 1 −3 | 2.8429 | 31.44 | 2 | 49.8 | 5.4 | 8.9 | 3.3 |
| 2 0 −1 | 2.7845 | 32.12 | 2 | 220.2 | 100.0 | 49.5 | 100.0 |
| −1 2 1 | 2.7745 | 32.24 | 2 | 80.0 | 13.1 | 12.6 | 6.4 |
| 1 2 0 | 2.7134 | 32.99 | 2 | 43.0 | 3.6 | 12.0 | 5.6 |
| 2 0 0 | 2.7065 | 33.07 | 2 | 66.3 | 8.5 | 2.8 | 0.3 |
| 1 2 −1 | 2.7017 | 33.13 | 2 | 78.7 | 11.9 | 10.7 | 4.4 |
| 0 2 −2 | 2.6931 | 33.24 | 2 | 46.5 | 4.1 | 15.5 | 9.2 |
| 0 2 2 | 2.6921 | 33.25 | 2 | 37.5 | 2.7 | 11.6 | 5.2 |
| 1 −2 1 | 2.6051 | 34.40 | 2 | 137.1 | 33.4 | 24.3 | 21.3 |
| −2 1 1 | 2.5825 | 34.71 | 2 | 33.0 | 1.9 | 11.4 | 4.6 |
| −1 2 2 | 2.5731 | 34.84 | 2 | 110.3 | 21.0 | 14.5 | 7.4 |
| 1 2 1 | 2.5437 | 35.26 | 2 | 87.4 | 12.9 | 12.9 | 5.7 |
| 2 −1 0 | 2.5200 | 35.60 | 2 | 16.6 | 0.5 | 15.4 | 8.0 |
| 1 2 −2 | 2.5151 | 35.67 | 2 | 142.8 | 33.5 | 23.2 | 18.1 |
| 0 0 4 | 2.5060 | 35.80 | 2 | 135.1 | 29.7 | 23.4 | 18.3 |
| −2 1 2 | 2.4821 | 36.16 | 2 | 63.8 | 6.5 | 10.6 | 3.7 |
| 2 1 0 | 2.4646 | 36.43 | 2 | 10.8 | 0.2 | 11.9 | 4.6 |
| 2 1 −2 | 2.4296 | 36.97 | 2 | 49.0 | 3.6 | 4.4 | 0.6 |
| 1 −1 3 | 2.4067 | 37.33 | 2 | 81.7 | 9.9 | 8.3 | 2.1 |
| 1 1 3 | 2.3816 | 37.74 | 2 | 64.0 | 5.9 | 7.3 | 1.6 |
| −1 1 4 | 2.3495 | 38.28 | 2 | 95.8 | 12.9 | 18.3 | 10.0 |
| 0 1 −4 | 2.3331 | 38.56 | 2 | 48.6 | 3.3 | 20.4 | 12.1 |
| 0 1 4 | 2.3325 | 38.57 | 2 | 38.9 | 2.1 | 14.0 | 5.7 |
| 1 1 −4 | 2.3273 | 38.66 | 2 | 107.6 | 15.9 | 15.6 | 7.0 |
| 2 −1 1 | 2.3255 | 38.69 | 2 | 107.7 | 15.9 | 22.4 | 14.6 |
| 1 −2 2 | 2.3191 | 38.80 | 2 | 124.1 | 21.0 | 23.1 | 15.4 |
| 0 2 3 | 2.3078 | 39.00 | 2 | 76.0 | 7.8 | 8.3 | 2.0 |
| −1 2 3 | 2.2818 | 39.46 | 2 | 102.7 | 13.9 | 19.2 | 10.4 |
| 2 1 1 | 2.2816 | 39.46 | 2 | 96.9 | 12.3 | 17.9 | 8.9 |
| 1 2 2 | 2.2752 | 39.58 | 2 | 158.9 | 32.9 | 35.6 | 35.2 |
| −2 1 3 | 2.2670 | 39.73 | 2 | 93.7 | 11.4 | 18.4 | 9.4 |
| 1 2 −3 | 2.2413 | 40.20 | 2 | 65.7 | 5.4 | 6.2 | 1.0 |
| 2 1 −3 | 2.2268 | 40.48 | 2 | 85.5 | 9.1 | 13.3 | 4.7 |
| 2 0 2 | 2.1753 | 41.48 | 2 | 72.5 | 6.2 | 10.1 | 2.6 |
| −2 2 1 | 2.1322 | 42.36 | 2 | 76.3 | 6.5 | 12.8 | 4.1 |
| 2 0 −4 | 2.1047 | 42.94 | 2 | 98.6 | 10.6 | 15.9 | 6.1 |
| 1 0 4 | 2.0926 | 43.20 | 2 | 57.5 | 3.6 | 13.2 | 4.1 |
| 2 −1 2 | 2.0750 | 43.58 | 2 | 86.8 | 7.9 | 18.3 | 7.9 |
| 2 2 −1 | 2.0663 | 43.78 | 2 | 96.6 | 9.7 | 19.5 | 8.9 |
| 1 0 −5 | 2.0447 | 44.26 | 2 | 68.3 | 4.7 | 10.1 | 2.3 |
| 2 1 2 | 2.0436 | 44.29 | 2 | 93.5 | 8.9 | 15.0 | 5.2 |
| 2 2 0 | 2.0337 | 44.52 | 2 | 29.9 | 0.9 | 14.2 | 4.6 |
| 0 0 5 | 2.0048 | 45.19 | 2 | 21.1 | 0.4 | 15.1 | 5.0 |
| 1 −3 0 | 2.0018 | 45.26 | 2 | 77.4 | 5.8 | 10.3 | 2.3 |
| −1 3 1 | 1.9969 | 45.38 | 2 | 102.0 | 10.0 | 24.0 | 12.6 |
| 1 −1 4 | 1.9958 | 45.41 | 2 | 86.4 | 7.2 | 13.3 | 3.9 |
| 1 1 4 | 1.9814 | 45.76 | 2 | 80.7 | 6.1 | 13.2 | 3.7 |
| 2 −2 1 | 1.9806 | 45.77 | 2 | 23.5 | 0.5 | 15.7 | 5.3 |
| 1 2 −4 | 1.9613 | 46.25 | 2 | 59.2 | 3.2 | 16.9 | 6.0 |
| 1 3 0 | 1.9602 | 46.28 | 2 | 101.8 | 9.5 | 21.1 | 9.4 |
| 0 3 −2 | 1.9593 | 46.30 | 2 | 73.2 | 4.9 | 13.3 | 3.7 |
| 1 3 −1 | 1.9558 | 46.39 | 2 | 91.6 | 7.7 | 19.4 | 7.9 |
| −1 1 5 | 1.9537 | 46.44 | 2 | 67.9 | 4.2 | 12.4 | 3.2 |
| 1 −3 1 | 1.9309 | 47.02 | 2 | 41.0 | 1.5 | 17.7 | 6.4 |
| 0 1 −5 | 1.9130 | 47.49 | 2 | 95.6 | 7.9 | 19.0 | 7.3 |
| 0 1 5 | 1.9125 | 47.50 | 2 | 107.8 | 10.1 | 20.6 | 8.6 |
| 2 0 3 | 1.8946 | 47.98 | 2 | 102.3 | 8.9 | 15.9 | 5.0 |
| 1 3 −2 | 1.8814 | 48.34 | 2 | 27.4 | 0.6 | 14.7 | 4.3 |
| 3 0 −2 | 1.8428 | 49.42 | 2 | 78.1 | 4.8 | 12.2 | 2.8 |
| 2 0 −5 | 1.8324 | 49.72 | 2 | 120.7 | 11.4 | 29.2 | 15.9 |
| 2 −1 3 | 1.8273 | 49.87 | 2 | 51.4 | 2.1 | 18.8 | 6.6 |
| 1 −3 2 | 1.8055 | 50.51 | 2 | 43.3 | 1.4 | 18.2 | 6.1 |
| 0 3 −3 | 1.7954 | 50.81 | 2 | 97.0 | 7.0 | 24.9 | 11.2 |
| 0 3 3 | 1.7947 | 50.83 | 2 | 81.1 | 4.9 | 20.7 | 7.7 |
| −1 3 3 | 1.7875 | 51.05 | 2 | 58.9 | 2.6 | 19.3 | 6.7 |
| −2 2 4 | 1.7766 | 51.39 | 2 | 73.8 | 3.9 | 9.7 | 1.7 |
| 1 3 2 | 1.7743 | 51.46 | 2 | 37.3 | 1.0 | 16.1 | 4.6 |
| 2 1 −5 | 1.7518 | 52.17 | 2 | 35.7 | 0.9 | 19.3 | 6.4 |
| −1 2 5 | 1.7307 | 52.86 | 2 | 51.9 | 1.8 | 15.0 | 3.8 |
| 3 0 1 | 1.7065 | 53.66 | 2 | 99.3 | 6.5 | 24.8 | 10.2 |
| 0 2 −5 | 1.6981 | 53.95 | 2 | 30.5 | 0.6 | 23.3 | 8.9 |
| 0 2 5 | 1.6975 | 53.97 | 2 | 30.6 | 0.6 | 19.6 | 6.3 |
| 3 1 −3 | 1.6955 | 54.04 | 2 | 32.8 | 0.7 | 16.0 | 4.2 |
| 0 0 6 | 1.6707 | 54.91 | 2 | 70.0 | 3.1 | 28.3 | 12.8 |
| 3 0 −4 | 1.6634 | 55.17 | 2 | 42.2 | 1.1 | 25.7 | 10.5 |
| 1 −3 3 | 1.6547 | 55.49 | 2 | 92.7 | 5.2 | 19.5 | 6.0 |
| 2 3 0 | 1.6484 | 55.72 | 2 | 28.0 | 0.5 | 15.9 | 3.9 |
| −1 3 4 | 1.6353 | 56.20 | 2 | 117.0 | 8.1 | 31.8 | 15.5 |
| 2 −3 1 | 1.6352 | 56.21 | 2 | 76.2 | 3.4 | 15.4 | 3.7 |
| 1 3 3 | 1.6304 | 56.39 | 2 | 96.1 | 5.4 | 21.1 | 6.8 |
| −3 1 4 | 1.6209 | 56.75 | 2 | 80.2 | 3.7 | 17.4 | 4.6 |
| −3 2 2 | 1.6181 | 56.86 | 2 | 87.3 | 4.4 | 15.4 | 3.6 |
| 0 1 −6 | 1.6164 | 56.92 | 2 | 87.5 | 4.4 | 19.3 | 5.6 |
| 0 1 6 | 1.6161 | 56.93 | 2 | 84.2 | 4.1 | 18.9 | 5.4 |
| 1 3 −4 | 1.6130 | 57.05 | 2 | 114.3 | 7.5 | 27.3 | 11.2 |
| 2 0 −6 | 1.6017 | 57.49 | 2 | 22.8 | 0.3 | 16.6 | 4.1 |
| 0 4 0 | 1.5962 | 57.71 | 2 | 109.8 | 6.7 | 25.4 | 9.5 |
| 2 1 4 | 1.5933 | 57.82 | 2 | 70.5 | 2.8 | 16.8 | 4.2 |
| 3 −2 0 | 1.5920 | 57.88 | 2 | 98.8 | 5.4 | 25.9 | 9.9 |
| 3 0 2 | 1.5822 | 58.27 | 2 | 20.1 | 0.2 | 19.5 | 5.5 |
| 0 4 1 | 1.5762 | 58.51 | 2 | 94.1 | 4.8 | 25.9 | 9.7 |
| 3 2 −2 | 1.5747 | 58.57 | 2 | 90.3 | 4.4 | 18.6 | 5.0 |
| −3 2 3 | 1.5704 | 58.75 | 2 | 92.4 | 4.6 | 18.1 | 4.7 |
| −2 1 6 | 1.5602 | 59.17 | 2 | 97.7 | 5.0 | 17.5 | 4.3 |
| 2 1 −6 | 1.5470 | 59.72 | 2 | 90.8 | 4.2 | 17.0 | 4.0 |
| 1 −4 0 | 1.5440 | 59.85 | 2 | 43.6 | 1.0 | 25.2 | 8.8 |
| 1 −2 5 | 1.5410 | 59.98 | 2 | 82.4 | 3.5 | 18.6 | 4.8 |
| 2 −3 2 | 1.5407 | 60.00 | 2 | 85.8 | 3.8 | 22.2 | 6.9 |
| 3 2 −3 | 1.5308 | 60.43 | 2 | 112.8 | 6.4 | 24.4 | 8.2 |
| 3 −2 1 | 1.5237 | 60.74 | 2 | 113.3 | 6.4 | 27.4 | 10.2 |
| 1 2 −6 | 1.5051 | 61.57 | 2 | 86.5 | 3.6 | 19.7 | 5.2 |
| 2 3 2 | 1.5026 | 61.68 | 2 | 84.2 | 3.4 | 21.3 | 6.1 |
| −3 1 5 | 1.5008 | 61.76 | 2 | 78.0 | 2.9 | 21.8 | 6.3 |
| 3 2 1 | 1.4870 | 62.40 | 2 | 153.5 | 11.0 | 44.8 | 26.3 |
| 3 1 −5 | 1.4832 | 62.58 | 2 | 87.2 | 3.5 | 19.8 | 5.1 |
| 0 2 −6 | 1.4805 | 62.70 | 2 | 31.0 | 0.4 | 17.7 | 4.1 |
| 2 0 5 | 1.4543 | 63.97 | 2 | 80.0 | 2.8 | 26.8 | 9.0 |
| 3 −1 3 | 1.4219 | 65.60 | 2 | 93.4 | 3.7 | 22.9 | 6.4 |
| 2 2 −6 | 1.4215 | 65.63 | 2 | 43.7 | 0.8 | 26.3 | 8.4 |
| −3 3 2 | 1.4153 | 65.95 | 2 | 62.0 | 1.6 | 17.9 | 3.9 |
| 3 1 3 | 1.4066 | 66.41 | 2 | 81.7 | 2.7 | 19.4 | 4.5 |
| −2 4 1 | 1.4041 | 66.54 | 2 | 77.6 | 2.4 | 18.0 | 3.9 |
| 4 0 −2 | 1.3923 | 67.18 | 2 | 94.9 | 3.6 | 24.7 | 7.2 |
| −2 4 2 | 1.3873 | 67.46 | 2 | 71.0 | 2.0 | 23.1 | 6.3 |
| 3 3 −2 | 1.3720 | 68.31 | 2 | 68.5 | 1.8 | 18.5 | 4.0 |
| 3 2 −5 | 1.3692 | 68.47 | 2 | 37.5 | 0.5 | 19.6 | 4.4 |
| 2 4 −1 | 1.3663 | 68.64 | 2 | 96.1 | 3.5 | 22.3 | 5.7 |
| 2 4 0 | 1.3567 | 69.19 | 2 | 89.0 | 3.0 | 22.3 | 5.6 |
| 1 2 6 | 1.3524 | 69.44 | 2 | 98.1 | 3.6 | 26.5 | 7.9 |
| 3 −3 1 | 1.3508 | 69.53 | 2 | 41.5 | 0.6 | 18.1 | 3.7 |
| −4 1 3 | 1.3508 | 69.54 | 2 | 66.4 | 1.6 | 18.2 | 3.7 |

### Limits

As a test, six supercells were drawn from the harmonic phonons' own distribution of displacements, with zero-point motion. This is the rms force that the harmonic constants miss in them, as a share of the whole, at the first of 100, 300 and 600 K where it passes 40%. The test's supercell is smaller than the phonons', and has harmonic constants of its own. A large share need not shift an element's mean frequency much.

| T (K) | All atoms of S76 | F | Si | S | Cu | Ce |
| --- | --- | --- | --- | --- | --- | --- |
| 300 | 25% | 29% | 22% | 24% | 41% | 32% |

Texture, absorption, anomalous scattering and diffuse scattering are left out. The neutron pattern is the nuclei's alone, with no magnetic lines. For Cu in S76 41% of the rms force isn't harmonic at 300 K, so that element's motion is rough from there. No separate long-range electric term is added to the phonons, so the splitting of longitudinal from transverse optical modes is missing at Γ and rough near it.

DFT did not finish relaxing S76, so its peaks' angles, and their shifts in the learned potential's cell, are for a cell that isn't at DFT's minimum.

## Local structure and the atoms' vibrations of polymorph S76

The phonons here are calculated in the learned interatomic potential that was used for the structure search.

Total scattering and X-ray absorption fine structure see distances between atoms, blurred by vibration. Neighbours tend to move together, so the blur is less than their separate motions would give. For two atoms joined by the unit vector d, the mean square relative displacement is σ² = d·U₁·d + d·U₂·d − 2⟨(d·u₁)(d·u₂)⟩, where U is an atom's own mean square displacement and the last term is summed over all the phonons with their phases.

### Polymorph S76

The phonons are the learned potential's, from a supercell of 2032 atoms and a mesh of 14×12×8 wave vectors. Distances are those of its static structure, with no thermal expansion.

#### Near contacts

Each row is a set of contacts that symmetry makes equal, in the first shell of its two elements. Two elements are listed if their shortest distance is within 1.25 times the larger of their nearest-neighbour distances. A shell ends at the widest gap in their distances that begins within 1.35 times the shortest. σ² is in Å². The last column is the share of the two atoms' separate motion at 300 K that their moving together removes.

| Pair | Length (Å) | In the primitive cell | σ² at 20 K | σ² at 100 K | σ² at 200 K | σ² at 300 K | σ² at 450 K | σ² at 600 K | Correlation |
| --- | --- | --- | --- | --- | --- | --- | --- | --- | --- |
| Si–F | 1.587 | 1 | 0.0017 | 0.0017 | 0.0017 | 0.0018 | 0.0019 | 0.0022 | 92% |
| Cu–F | 2.697 | 1 | 0.0073 | 0.0111 | 0.0189 | 0.0273 | 0.0402 | 0.0532 | 32% |
| Cu–F | 3.244 | 1 | 0.0085 | 0.0136 | 0.0236 | 0.0343 | 0.0506 | 0.0672 | 22% |
| Si–S | 2.070 | 1 | 0.0020 | 0.0020 | 0.0021 | 0.0023 | 0.0028 | 0.0035 | 88% |
| Si–S | 2.082 | 1 | 0.0020 | 0.0021 | 0.0022 | 0.0025 | 0.0030 | 0.0037 | 86% |
| Si–S | 2.089 | 1 | 0.0021 | 0.0021 | 0.0022 | 0.0025 | 0.0031 | 0.0038 | 87% |
| Si–S | 2.093 | 1 | 0.0021 | 0.0021 | 0.0022 | 0.0025 | 0.0032 | 0.0039 | 89% |
| Si–S | 2.096 | 1 | 0.0021 | 0.0021 | 0.0023 | 0.0025 | 0.0032 | 0.0039 | 90% |
| Si–S | 2.100 | 1 | 0.0021 | 0.0021 | 0.0022 | 0.0025 | 0.0031 | 0.0038 | 88% |
| Si–S | 2.102 | 1 | 0.0021 | 0.0022 | 0.0023 | 0.0026 | 0.0033 | 0.0040 | 86% |
| Si–S | 2.107 | 1 | 0.0021 | 0.0022 | 0.0023 | 0.0026 | 0.0033 | 0.0041 | 88% |
| Si–S | 2.124 | 1 | 0.0022 | 0.0022 | 0.0023 | 0.0027 | 0.0033 | 0.0041 | 87% |
| Si–S | 2.155 | 1 | 0.0023 | 0.0023 | 0.0025 | 0.0029 | 0.0037 | 0.0046 | 82% |
| Si–S | 2.194 | 1 | 0.0026 | 0.0026 | 0.0029 | 0.0035 | 0.0045 | 0.0057 | 81% |
| Ce–Si | 3.467 | 1 | 0.0028 | 0.0036 | 0.0055 | 0.0077 | 0.0111 | 0.0146 | 64% |
| Ce–Si | 3.618 | 1 | 0.0029 | 0.0039 | 0.0060 | 0.0084 | 0.0122 | 0.0161 | 57% |
| Ce–Si | 3.708 | 1 | 0.0033 | 0.0049 | 0.0081 | 0.0116 | 0.0169 | 0.0223 | 58% |
| Ce–Si | 3.997 | 1 | 0.0034 | 0.0058 | 0.0099 | 0.0142 | 0.0209 | 0.0277 | 39% |
| Ce–Si | 4.001 | 1 | 0.0035 | 0.0057 | 0.0097 | 0.0139 | 0.0205 | 0.0271 | 40% |
| Ce–Si | 4.044 | 1 | 0.0041 | 0.0080 | 0.0143 | 0.0208 | 0.0308 | 0.0408 | 25% |
| Ce–Si | 4.072 | 1 | 0.0041 | 0.0079 | 0.0140 | 0.0204 | 0.0301 | 0.0399 | 24% |
| Cu–S | 2.236 | 1 | 0.0028 | 0.0032 | 0.0044 | 0.0060 | 0.0084 | 0.0110 | 81% |
| Cu–S | 2.238 | 1 | 0.0028 | 0.0030 | 0.0040 | 0.0052 | 0.0074 | 0.0096 | 85% |
| Cu–S | 2.293 | 1 | 0.0032 | 0.0036 | 0.0050 | 0.0067 | 0.0096 | 0.0125 | 76% |
| Ce–S | 2.800 | 1 | 0.0024 | 0.0028 | 0.0038 | 0.0052 | 0.0074 | 0.0096 | 76% |
| Ce–S | 2.834 | 1 | 0.0027 | 0.0031 | 0.0045 | 0.0061 | 0.0088 | 0.0115 | 70% |
| Ce–S | 2.885 | 1 | 0.0031 | 0.0036 | 0.0054 | 0.0074 | 0.0107 | 0.0141 | 71% |
| Ce–S | 2.945 | 1 | 0.0034 | 0.0041 | 0.0063 | 0.0088 | 0.0128 | 0.0168 | 66% |
| Ce–S | 2.959 | 1 | 0.0038 | 0.0054 | 0.0089 | 0.0127 | 0.0187 | 0.0247 | 66% |
| Ce–S | 2.974 | 1 | 0.0036 | 0.0046 | 0.0072 | 0.0102 | 0.0148 | 0.0196 | 67% |
| Ce–S | 3.010 | 1 | 0.0038 | 0.0050 | 0.0079 | 0.0113 | 0.0165 | 0.0218 | 64% |
| Ce–S | 3.019 | 1 | 0.0038 | 0.0057 | 0.0095 | 0.0136 | 0.0199 | 0.0264 | 45% |
| Ce–S | 3.037 | 1 | 0.0038 | 0.0054 | 0.0088 | 0.0126 | 0.0185 | 0.0245 | 51% |
| Ce–S | 3.056 | 1 | 0.0042 | 0.0065 | 0.0109 | 0.0158 | 0.0232 | 0.0308 | 47% |
| Ce–S | 3.084 | 1 | 0.0044 | 0.0071 | 0.0121 | 0.0175 | 0.0259 | 0.0343 | 34% |
| Ce–S | 3.104 | 1 | 0.0038 | 0.0060 | 0.0100 | 0.0145 | 0.0213 | 0.0282 | 36% |
| Ce–S | 3.142 | 1 | 0.0042 | 0.0069 | 0.0120 | 0.0174 | 0.0257 | 0.0340 | 44% |
| Ce–S | 3.171 | 1 | 0.0043 | 0.0073 | 0.0127 | 0.0184 | 0.0272 | 0.0361 | 29% |
| Ce–S | 3.192 | 1 | 0.0047 | 0.0086 | 0.0153 | 0.0224 | 0.0332 | 0.0441 | 21% |
| Ce–S | 3.342 | 1 | 0.0049 | 0.0098 | 0.0177 | 0.0259 | 0.0385 | 0.0512 | 7% |
| Ce–S | 3.650 | 1 | 0.0083 | 0.0205 | 0.0389 | 0.0577 | 0.0861 | 0.1146 | −15% |
| Ce–S | 3.651 | 1 | 0.0075 | 0.0168 | 0.0315 | 0.0466 | 0.0695 | 0.0924 | −14% |

Where a shell is narrow, a measurement sees its thermal σ² and the static variance of its lengths added together. By kind, and split at any gap of over 0.2 Å, these are:

| Pair | Contacts in the primitive cell | Mean length (Å) | Static variance (Å²) | Thermal σ² at 20 K (Å²) | At 300 K | Range of lengths (Å) | Range of σ² at 300 K |
| --- | --- | --- | --- | --- | --- | --- | --- |
| Si–F | 1 | 1.587 | 0.0000 | 0.0017 | 0.0018 | 1.587 to 1.587 | 0.0018 to 0.0018 |
| Cu–F from 2.70 Å | 1 | 2.697 | 0.0000 | 0.0073 | 0.0273 | 2.697 to 2.697 | 0.0273 to 0.0273 |
| Cu–F from 3.24 Å | 1 | 3.244 | 0.0000 | 0.0085 | 0.0343 | 3.244 to 3.244 | 0.0343 to 0.0343 |
| Si–S | 11 | 2.110 | 0.0012 | 0.0021 | 0.0026 | 2.070 to 2.194 | 0.0023 to 0.0035 |
| Ce–Si from 3.47 Å | 3 | 3.598 | 0.0099 | 0.0030 | 0.0092 | 3.467 to 3.708 | 0.0077 to 0.0116 |
| Ce–Si from 4.00 Å | 4 | 4.029 | 0.0010 | 0.0038 | 0.0173 | 3.997 to 4.072 | 0.0139 to 0.0208 |
| Cu–S | 3 | 2.256 | 0.0007 | 0.0029 | 0.0060 | 2.236 to 2.293 | 0.0052 to 0.0067 |
| Ce–S from 2.80 Å | 16 | 3.035 | 0.0183 | 0.0038 | 0.0137 | 2.800 to 3.342 | 0.0052 to 0.0259 |
| Ce–S from 3.65 Å | 2 | 3.651 | 0.0000 | 0.0079 | 0.0522 | 3.650 to 3.651 | 0.0466 to 0.0577 |

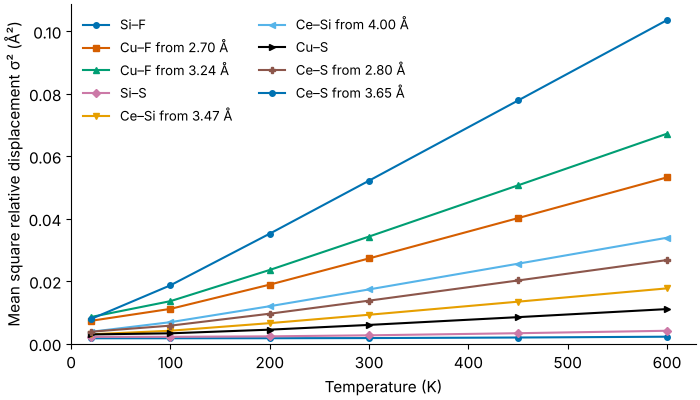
The mean σ² of each kind of near contact in S76. A stiff bond has a small value that rises slowly.

#### Pair distribution

Every pair within 13.5 Å adds a Gaussian of variance σ² at its distance. With ρᵢⱼ(r) the pairs of two elements per Å and per atom, each counted from both of its atoms, ρ the atoms per Å³ and w an element's weight, G(r) = Σ wᵢ·wⱼ·ρᵢⱼ(r)/(⟨w⟩²·r) − 4πr·ρ. Here ρ = 1/21.833. For X-rays w is taken as the atomic number, and for neutrons it is the natural element's scattering length in pymatgen's table. At 300 K, in 1/Å²:

| r (Å) | X-rays | neutrons |
| --- | --- | --- |
| 1.20 | −0.69 | −0.69 |
| 1.30 | −0.75 | −0.75 |
| 1.40 | −0.81 | −0.81 |
| 1.50 | −0.84 | −0.71 |
| 1.60 | −0.72 | 0.22 |
| 1.70 | −0.97 | −0.95 |
| 1.80 | −1.04 | −1.04 |
| 1.90 | −1.09 | −1.09 |
| 2.00 | −0.74 | −0.49 |
| 2.10 | 1.13 | 2.59 |
| 2.20 | 0.04 | 0.75 |
| 2.30 | −0.59 | −0.22 |
| 2.40 | −1.20 | −1.07 |
| 2.50 | −1.39 | −1.24 |
| 2.60 | −1.42 | −1.19 |
| 2.70 | −1.05 | −1.01 |
| 2.80 | 0.22 | −0.48 |
| 2.90 | 1.29 | 0.09 |
| 3.00 | 1.80 | 0.72 |
| 3.10 | 1.28 | 0.56 |
| 3.20 | 0.54 | 0.26 |
| 3.30 | 0.45 | 0.70 |
| 3.40 | 0.52 | 0.97 |
| 3.50 | 0.41 | 0.80 |
| 3.60 | 0.35 | 0.66 |
| 3.70 | 0.04 | 0.33 |
| 3.80 | −0.33 | −0.06 |
| 3.90 | −0.43 | −0.20 |
| 4.00 | −0.49 | −0.26 |
| 4.10 | −0.78 | −0.47 |
| 4.20 | −1.08 | −0.71 |
| 4.30 | −1.12 | −0.83 |
| 4.40 | −0.88 | −0.75 |
| 4.50 | −0.53 | −0.54 |
| 4.60 | −0.04 | −0.26 |
| 4.70 | 0.67 | 0.08 |
| 4.80 | 1.16 | 0.31 |
| 4.90 | 1.07 | 0.26 |
| 5.00 | 0.53 | −0.06 |
| 5.10 | 0.05 | −0.28 |
| 5.20 | −0.07 | −0.17 |
| 5.30 | 0.31 | 0.24 |
| 5.40 | 1.02 | 0.85 |
| 5.50 | 1.30 | 1.10 |
| 5.60 | 0.77 | 0.69 |
| 5.70 | −0.12 | 0.07 |
| 5.80 | −0.77 | −0.40 |
| 5.90 | −0.91 | −0.57 |
| 6.00 | −0.61 | −0.43 |
| 6.10 | −0.06 | −0.05 |
| 6.20 | 0.64 | 0.51 |
| 6.30 | 1.30 | 1.06 |
| 6.40 | 1.30 | 1.07 |
| 6.50 | 0.51 | 0.41 |
| 6.60 | −0.32 | −0.22 |
| 6.70 | −0.71 | −0.39 |
| 6.80 | −0.71 | −0.24 |
| 6.90 | −0.62 | −0.10 |
| 7.00 | −0.57 | −0.13 |
| 7.10 | −0.64 | −0.28 |
| 7.20 | −0.77 | −0.43 |
| 7.30 | −0.88 | −0.50 |
| 7.40 | −0.89 | −0.47 |
| 7.50 | −0.77 | −0.35 |
| 7.60 | −0.63 | −0.26 |
| 7.70 | −0.64 | −0.38 |
| 7.80 | −0.71 | −0.59 |
| 7.90 | −0.58 | −0.63 |
| 8.00 | −0.13 | −0.40 |

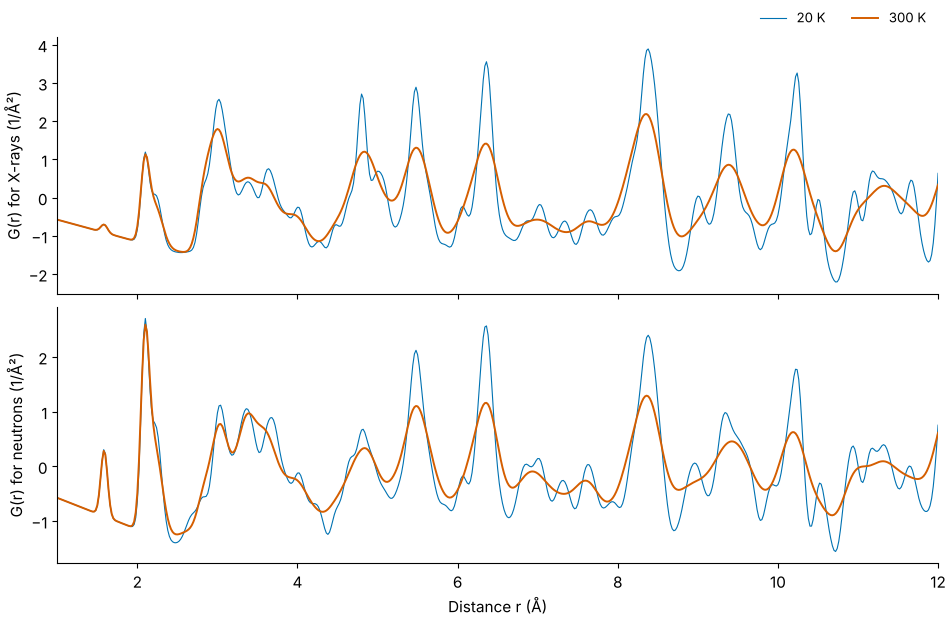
The reduced pair distribution function of S76 at 20 and 300 K, weighted for X-rays and for neutrons. The peaks' widths come from harmonic vibration alone, with no instrument's blur.

#### Kinetic energies and isotopes

An atom's kinetic energy K is half of its share of every mode's energy, and its mean force constant is its mass times its mean square angular frequency. K exceeds the classical 3kT/2 by an amount that, when hot, goes as the force constant over the mass, so among one element's sites the stiffest draws the heavy isotopes most. Modes too soft to count elsewhere are given their classical energy here. For a nominal isotope one unit heavier than the element's mean mass m, whether or not it has one, ln β = (K/kT − 3/2)/(m + 1), to first order in the mass. For the first site below at 300 K that is (49.969/25.852 − 1.5)/(19.00 + 1) = 21.65×10⁻³. Between two phases at equilibrium the difference of their 1000 ln β is the vibrational part of the fractionation, per thousand. In the heaviest elements the nucleus's size matters more.

| Element | Atoms | Nearest neighbour (Å) | K at 20 K (meV) | K at 300 K | K at 600 K | Force constant (N/m) | 1000 ln β at 300 K | At 600 K |
| --- | --- | --- | --- | --- | --- | --- | --- | --- |
| F | 1 | 1.587 | 29.890 | 49.969 | 83.947 | 204 | 21.65 | 6.18 |
| Si | 1 | 2.089 | 36.946 | 51.716 | 84.504 | 318 | 17.21 | 4.62 |
| Si | 1 | 1.587 | 42.570 | 56.298 | 87.353 | 457 | 23.30 | 6.52 |
| Si | 1 | 2.082 | 38.249 | 52.591 | 85.007 | 341 | 18.37 | 4.96 |
| S | 1 | 2.155 | 24.835 | 45.318 | 80.984 | 177 | 7.65 | 2.01 |
| S | 1 | 2.070 | 23.867 | 45.093 | 80.887 | 173 | 7.39 | 1.95 |
| S | 1 | 2.082 | 23.288 | 44.499 | 80.562 | 156 | 6.69 | 1.76 |
| S | 1 | 2.089 | 24.355 | 44.911 | 80.768 | 166 | 7.18 | 1.88 |
| S | 1 | 2.107 | 24.395 | 44.756 | 80.677 | 161 | 6.99 | 1.83 |
| S | 1 | 2.096 | 23.075 | 44.818 | 80.723 | 164 | 7.07 | 1.85 |
| S | 1 | 2.100 | 25.268 | 46.061 | 81.421 | 201 | 8.52 | 2.26 |
| S | 1 | 2.102 | 23.109 | 44.322 | 80.457 | 150 | 6.49 | 1.70 |
| S | 1 | 2.093 | 23.228 | 44.478 | 80.542 | 154 | 6.67 | 1.75 |
| Cu | 1 | 2.236 | 11.309 | 40.285 | 78.322 | 78 | 0.90 | 0.23 |
| Ce | 1 | 2.800 | 8.546 | 39.622 | 77.983 | 95 | 0.23 | 0.06 |
| Ce | 1 | 2.834 | 8.875 | 39.651 | 77.998 | 98 | 0.24 | 0.06 |

### Limits

As a test, six supercells were drawn from the harmonic phonons' own distribution of displacements, with zero-point motion. This is the rms force that the harmonic constants miss in them, as a share of the whole, at the first of 100, 300 and 600 K where it passes 40%. The test's supercell is smaller than the phonons', and has harmonic constants of its own. A large share need not shift an element's mean frequency much.

| T (K) | All atoms of S76 | F | Si | S | Cu | Ce |
| --- | --- | --- | --- | --- | --- | --- |
| 300 | 25% | 29% | 22% | 24% | 41% | 32% |

The motion is harmonic, so the peaks are symmetric. These values have no error bar of their own. The potential has no spins, so magnetic order, its heat capacity and its coupling to the lattice are left out. For Cu in S76 41% of the rms force isn't harmonic at 300 K, so that element's motion is rough from there. No separate long-range electric term is added to the phonons, so the splitting of longitudinal from transverse optical modes is missing at Γ and rough near it. A shell ends at the widest gap in its distances that begins within 1.35 times the shortest. For loose contacts a small change of structure can move that end far, so their counts and means can't be compared between polymorphs. The Cu–F contacts stop at 3.244 Å, and the next is at 5.880 Å.

## Optical properties of Ce2CuSi3S9F in polymorph S76

It is one ordered structure, in space group P1.

#### Set-up

The cell has 16 atoms, and these vectors in Å, which fix the axes x, y and z and all fractional coordinates: a₁ = (5.5214, -0.0133, 0.0052); a₂ = (0.0972, 6.3841, -0.0007); a₃ = (2.2809, -0.0417, 9.9930). The ground state is that of r²SCAN+rVV10 in VASP, at 600 eV on a 4×4×3 mesh, with 108 valence electrons. A Hubbard U − J of 6.3 eV on the f shell of Ce is added, as calculated in VASP for this composition, from linear response, and the structure is kept as it was relaxed, without a U and with the relaxation's own spins. The spins are in the lowest collinear order that was found for a cell of 16 atoms, with all parallel.

```
       N       E                     dE             d eps       ncg     rms          rms(c)
DAV:   1    -0.192834853624E+03   -0.19283E+03   -0.26265E-04  9630   0.681E-02    0.120E-02
DAV:   2    -0.192834855523E+03   -0.18991E-05   -0.12878E-05  8330   0.205E-02    0.106E-02
DAV:   3    -0.192834858730E+03   -0.32069E-05   -0.30974E-06  7550   0.174E-02    0.866E-03
DAV:   4    -0.192834862424E+03   -0.36945E-05   -0.25621E-06  6760   0.166E-02    0.765E-03
DAV:   5    -0.192834864420E+03   -0.19961E-05   -0.27393E-06  6020   0.120E-02
   1 F= -.19283486E+03 E0= -.19283486E+03  d E =-.355518E-23  mag=     2.0000
```

Its density was then held while many empty bands were found on other meshes. ε₂ is the sum of the squared dipoles of all the vertical transitions at each energy, integrated by tetrahedra, and ε₁ follows from it by the Kramers–Kronig relation. This treats electrons and holes as independent, so it has no excitons, no local fields and no transitions that need a phonon. These are the optical run's main settings.

```
ENCUT = 600
NBANDS = 167
ISMEAR = -5
SIGMA = 0.03
ISPIN = 2
LDAU = True
LDAUL = -1 -1 -1 -1 3
LDAUU = 0.0 0.0 0.0 0.0 6.3
METAGGA = R2SCAN
LUSE_VDW = True
BPARAM = 11.95
CPARAM = 0.0093
ICHARG = 11
LOPTICS = True
OMEGAMAX = 120
NEDOS = 12001
CSHIFT = 1e-06
```

#### Convergence

On the 4×4×2 mesh VASP's real part begins with the static tensor:

```
  frequency dependent      REAL DIELECTRIC FUNCTION (independent particle, no local field effects) density-density
     E(ev)        X           Y           Z          XY          YZ          ZX
    0.000000    5.631449    6.333613    6.125614   -0.060976    0.097982   -0.235072
```

On the 5×5×3 mesh VASP's real part begins with the static tensor:

```
  frequency dependent      REAL DIELECTRIC FUNCTION (independent particle, no local field effects) density-density
     E(ev)        X           Y           Z          XY          YZ          ZX
    0.000000    5.642119    6.306299    6.122775   -0.061412    0.097663   -0.236246
```

| Mesh | Distinct points | Bands | Complete to (eV) | Least direct gap (eV) | ε₁(0) along x | Along y | Along z | Mean |
| --- | --- | --- | --- | --- | --- | --- | --- | --- |
| 4×4×2 | 20 | 180 | 22.46 | 2.185 | 5.631 | 6.334 | 6.126 | 6.030 |
| 5×5×3 | 38 | 180 | 22.43 | 2.147 | 5.642 | 6.306 | 6.123 | 6.024 |

A run is complete up to its top band's lowest level, measured from the valence top. VASP rounds the number of bands up to suit its processors, so two meshes can have unlike numbers. The finer mesh is the one used from here on. As a check, the static limit was also summed directly from the dipoles at the mesh's points, as ε = 1 + (8π e²/V) Σ w r²/ΔE, where r² is the squared dipole as a mean over x, y and z, with e² = 14.400 eV Å, V = 352.18 Å³ and w each point's weight with its spins. That gives 6.031, against 6.024 from VASP. Up to 20 eV, where both runs are complete, this sum is 5.920 on the coarser mesh and 5.908 on the finer. The table shows how this sum and the oscillator strengths build up with the transitions' energy.

| Up to (eV) | ε₁(0) so far | Electrons' worth of strength |
| --- | --- | --- |
| 3 | 1.200 | 0.37 |
| 4 | 1.678 | 1.90 |
| 5 | 2.470 | 6.06 |
| 6 | 3.325 | 12.65 |
| 7 | 4.034 | 20.29 |
| 8 | 4.575 | 28.02 |
| 9 | 4.980 | 35.45 |
| 10 | 5.266 | 42.02 |
| 12 | 5.601 | 52.18 |
| 14 | 5.766 | 59.18 |
| 16 | 5.842 | 63.50 |
| 18 | 5.884 | 66.55 |
| 20 | 5.908 | 68.71 |
| 22 | 5.965 | 75.28 |
| 24 | 6.004 | 80.38 |
| 26 | 6.017 | 82.41 |
| 28 | 6.023 | 83.58 |
| 30 | 6.026 | 84.31 |
| all | 6.031 | 85.85 |

A complete set of bands would give about the cell's 108 electrons, so 22 are missing, all in transitions above 22.43 eV. One electron's strength at the energy ΔE adds (4π e² ħ²/mV)/ΔE² = 3.92 eV²/ΔE² to the static permittivity. So the permittivity here is too low, by at most 22 × 3.92/22.43² = 0.17, and by less as far as those transitions lie higher.

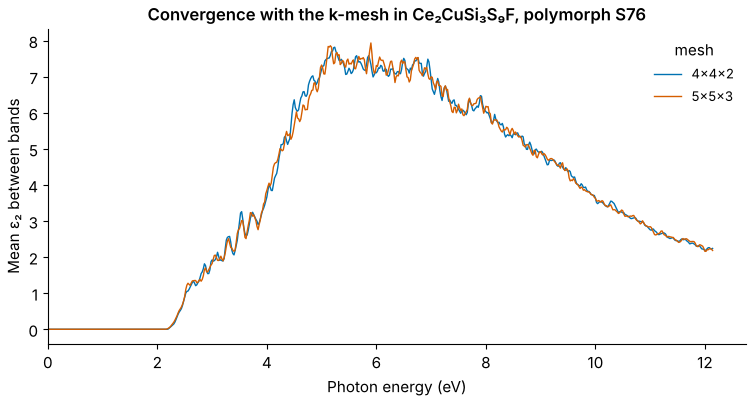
The mean ε₂ of transitions between bands on each k-mesh, as calculated, with no shift and no further smoothing.

#### The gap

The band edges were sought on the finer mesh and in a further run at the held density, at Γ and at the points where the band edges lay without a U. These are VASP's levels in eV round the gap, where the edges and the least direct gap lie.

```
 spin component 2
 k-point     3 :       0.0000    0.0000    0.5000
  band No.  band energies     occupation
     52       4.3204      1.00000
     53       4.4585      1.00000
     54       6.8260      0.00000
     55       7.2072      0.00000
 spin component 1
 k-point     1 :       0.2000    0.0000    0.3333
  band No.  band energies     occupation
     54       4.3204      1.00000
     55       4.4383      1.00000
     56       6.5850      0.00000
     57       6.9801      0.00000
```

So r²SCAN+rVV10+U has the valence top at (0, 0, 0.5), spin 2 and the conduction bottom at (0.2, 0, 0.333), spin 1, and its gap is 6.5850 − 4.4585 = 2.127 eV. The least direct gap is 2.147 eV, at (0.2, 0, 0.333), spin 1.

A semilocal functional tends to make gaps too narrow, so the levels were calculated again in the hybrid HSE06, with no U. A gap needs fewer k-points than a spectrum does. It was run at 500 eV on a 3×2×2 mesh, with the points where the band edges lay without a U added at no weight where the mesh lacks them. r²SCAN+U was run first with the same settings and no rVV10, to give the starting orbitals and a gap to compare with.

```
 spin component 1
 k-point     1 :       0.0000    0.0000    0.0000
  band No.  band energies     occupation
     54       4.3281      1.00000
     55       4.4571      1.00000
     56       6.6936      0.00000
     57       6.9114      0.00000
 k-point     2 :       0.3333    0.0000    0.0000
  band No.  band energies     occupation
     54       4.3554      1.00000
     55       4.4415      1.00000
     56       6.8082      0.00000
     57       6.9379      0.00000
 k-point     3 :       0.0000    0.5000    0.0000
  band No.  band energies     occupation
     54       4.1551      1.00000
     55       4.2229      1.00000
     56       6.8623      0.00000
     57       6.9898      0.00000
 k-point     4 :       0.3333    0.5000    0.0000
  band No.  band energies     occupation
     54       4.1279      1.00000
     55       4.1975      1.00000
     56       6.8282      0.00000
     57       7.2090      0.00000
 k-point     5 :       0.0000    0.0000    0.5000
  band No.  band energies     occupation
     54       4.3448      1.00000
     55       4.4767      1.00000
     56       6.7264      0.00000
     57       7.1212      0.00000
 k-point     6 :       0.3333    0.0000    0.5000
  band No.  band energies     occupation
     54       4.3715      1.00000
     55       4.4501      1.00000
     56       6.6757      0.00000
     57       6.9120      0.00000
 k-point     7 :       0.0000    0.5000    0.5000
  band No.  band energies     occupation
     54       4.1441      1.00000
     55       4.2518      1.00000
     56       6.8308      0.00000
     57       7.0300      0.00000
 k-point     8 :       0.3333    0.5000    0.5000
  band No.  band energies     occupation
     54       4.1183      1.00000
     55       4.2027      1.00000
     56       6.7981      0.00000
     57       7.1845      0.00000
 k-point     9 :      -0.5000    0.0000   -0.5000
  band No.  band energies     occupation
     54       4.3737      1.00000
     55       4.4431      1.00000
     56       6.7363      0.00000
     57       6.8566      0.00000
 spin component 2
 k-point     1 :       0.0000    0.0000    0.0000
  band No.  band energies     occupation
     52       4.3315      1.00000
     53       4.4618      1.00000
     54       6.7730      0.00000
     55       7.0739      0.00000
 k-point     2 :       0.3333    0.0000    0.0000
  band No.  band energies     occupation
     52       4.3600      1.00000
     53       4.4447      1.00000
     54       6.9355      0.00000
     55       7.0813      0.00000
 k-point     3 :       0.0000    0.5000    0.0000
  band No.  band energies     occupation
     52       4.1510      1.00000
     53       4.2228      1.00000
     54       6.9890      0.00000
     55       7.1565      0.00000
 k-point     4 :       0.3333    0.5000    0.0000
  band No.  band energies     occupation
     52       4.1258      1.00000
     53       4.1989      1.00000
     54       6.9752      0.00000
     55       7.3736      0.00000
 k-point     5 :       0.0000    0.0000    0.5000
  band No.  band energies     occupation
     52       4.3436      1.00000
     53       4.4815      1.00000
     54       6.8727      0.00000
     55       7.2476      0.00000
 k-point     6 :       0.3333    0.0000    0.5000
  band No.  band energies     occupation
     52       4.3749      1.00000
     53       4.4531      1.00000
     54       6.8219      0.00000
     55       7.0350      0.00000
 k-point     7 :       0.0000    0.5000    0.5000
  band No.  band energies     occupation
     52       4.1451      1.00000
     53       4.2553      1.00000
     54       6.9981      0.00000
     55       7.2308      0.00000
 k-point     8 :       0.3333    0.5000    0.5000
  band No.  band energies     occupation
     52       4.1171      1.00000
     53       4.2052      1.00000
     54       6.9411      0.00000
     55       7.3916      0.00000
 k-point     9 :      -0.5000    0.0000   -0.5000
  band No.  band energies     occupation
     52       4.3764      1.00000
     53       4.4464      1.00000
     54       6.8892      0.00000
     55       6.9627      0.00000
```

Its gap is 6.6757 − 4.4815 = 2.194 eV, and its least direct gap among these few points 2.226 eV. The hybrid then took these settings and cycles.

```
ENCUT = 500
NBANDS = 80
ISPIN = 2
GGA = PE
LHFCALC = True
HFSCREEN = 0.20787
PRECFOCK = Fast
```

```
       N       E                     dE             d eps       ncg     rms          rms(c)
DAV:   1    -0.110220574324E+03   -0.11022E+03   -0.25354E+00  3456   0.146E+01    0.343E+00
DAV:   2    -0.110283242652E+03   -0.62668E-01   -0.66676E-01  3568   0.577E+00    0.284E+00
DAV:   3    -0.110279792640E+03    0.34500E-02   -0.66651E-02  4896   0.259E+00    0.240E+00
DAV:   4    -0.110280530273E+03   -0.73763E-03   -0.21001E-02  4672   0.713E-01    0.184E+00
DAV:   5    -0.110279946819E+03    0.58345E-03   -0.18118E-03  3840   0.450E-01    0.136E+00
DAV:   6    -0.110279694325E+03    0.25249E-03   -0.94107E-04  3296   0.236E-01    0.102E+00
DAV:   7    -0.110279572682E+03    0.12164E-03   -0.23604E-04  2304   0.117E-01
   1 F= -.11027957E+03 E0= -.11027957E+03  d E =-.930683E-15  mag=     2.0000
```

These are its levels at every point that was run.

```
 spin component 1
 k-point     1 :       0.0000    0.0000    0.0000
  band No.  band energies     occupation
     54       3.5971      1.00000
     55       3.6929      1.00000
     56       6.8624      0.00000
     57       7.0732      0.00000
 k-point     2 :       0.3333    0.0000    0.0000
  band No.  band energies     occupation
     54       3.6192      1.00000
     55       3.6774      1.00000
     56       6.9801      0.00000
     57       7.0614      0.00000
 k-point     3 :       0.0000    0.5000    0.0000
  band No.  band energies     occupation
     54       3.3315      1.00000
     55       3.4496      1.00000
     56       7.0008      0.00000
     57       7.1570      0.00000
 k-point     4 :       0.3333    0.5000    0.0000
  band No.  band energies     occupation
     54       3.3025      1.00000
     55       3.4208      1.00000
     56       6.9708      0.00000
     57       7.2094      0.00000
 k-point     5 :       0.0000    0.0000    0.5000
  band No.  band energies     occupation
     54       3.5986      1.00000
     55       3.7112      1.00000
     56       6.9298      0.00000
     57       7.2055      0.00000
 k-point     6 :       0.3333    0.0000    0.5000
  band No.  band energies     occupation
     54       3.6460      1.00000
     55       3.6825      1.00000
     56       6.8400      0.00000
     57       7.0414      0.00000
 k-point     7 :       0.0000    0.5000    0.5000
  band No.  band energies     occupation
     54       3.3548      1.00000
     55       3.4594      1.00000
     56       6.9700      0.00000
     57       7.1830      0.00000
 k-point     8 :       0.3333    0.5000    0.5000
  band No.  band energies     occupation
     54       3.3156      1.00000
     55       3.4081      1.00000
     56       6.9349      0.00000
     57       7.2219      0.00000
 k-point     9 :      -0.5000    0.0000   -0.5000
  band No.  band energies     occupation
     54       3.6616      1.00000
     55       3.6637      1.00000
     56       6.9127      0.00000
     57       6.9691      0.00000
 spin component 2
 k-point     1 :       0.0000    0.0000    0.0000
  band No.  band energies     occupation
     52       3.5922      1.00000
     53       3.6950      1.00000
     54       6.9360      0.00000
     55       7.2536      0.00000
 k-point     2 :       0.3333    0.0000    0.0000
  band No.  band energies     occupation
     52       3.6225      1.00000
     53       3.6746      1.00000
     54       7.1084      0.00000
     55       7.2309      0.00000
 k-point     3 :       0.0000    0.5000    0.0000
  band No.  band energies     occupation
     52       3.3073      1.00000
     53       3.4450      1.00000
     54       7.1603      0.00000
     55       7.3556      0.00000
 k-point     4 :       0.3333    0.5000    0.0000
  band No.  band energies     occupation
     52       3.2923      1.00000
     53       3.4190      1.00000
     54       7.1318      0.00000
     55       7.5506      0.00000
 k-point     5 :       0.0000    0.0000    0.5000
  band No.  band energies     occupation
     52       3.5860      1.00000
     53       3.7139      1.00000
     54       7.0583      0.00000
     55       7.4019      0.00000
 k-point     6 :       0.3333    0.0000    0.5000
  band No.  band energies     occupation
     52       3.6457      1.00000
     53       3.6807      1.00000
     54       6.9820      0.00000
     55       7.1945      0.00000
 k-point     7 :       0.0000    0.5000    0.5000
  band No.  band energies     occupation
     52       3.3524      1.00000
     53       3.4618      1.00000
     54       7.1599      0.00000
     55       7.4249      0.00000
 k-point     8 :       0.3333    0.5000    0.5000
  band No.  band energies     occupation
     52       3.3038      1.00000
     53       3.4065      1.00000
     54       7.0948      0.00000
     55       7.5756      0.00000
 k-point     9 :      -0.5000    0.0000   -0.5000
  band No.  band energies     occupation
     52       3.6588      1.00000
     53       3.6653      1.00000
     54       7.0621      0.00000
     55       7.1044      0.00000
```

The valence top lies at (0, 0, 0.5) in spin 2 and the conduction bottom at (0.333, 0, 0.5) in spin 1, so the gap is 6.8400 − 3.7139 = 3.126 eV. Among these points the least direct gap is 3.158 eV, at (0.333, 0, 0.5). At the same settings the hybrid thus changes the gap by +0.932 eV. Those settings, with no rVV10, a lower cutoff and fewer points, take the gap from r²SCAN+rVV10+U's 2.127 to 2.194 eV, which no error bar here covers. Against the gap of the spectrum's own bands, HSE06's lies 3.1261 − 2.1265 = 0.9996 eV higher. Moving all their empty levels up by that puts their least direct gap at 2.147 + 1.000 = 3.15 eV.

These are the gaps within each spin, from the levels of those two runs.

| Spin | r²SCAN+U (eV) | HSE06 (eV) | Change |
| --- | --- | --- | --- |
| 1 | 2.199 | 3.129 | +0.930 |
| 2 | 2.292 | 3.222 | +0.930 |

For an error bar both were run again on a 2×2×1 mesh. First r²SCAN+U, then HSE06:

```
 spin component 1
 k-point     6 :       0.0000    0.0000    0.5000
  band No.  band energies     occupation
     54       4.3495      1.00000
     55       4.4866      1.00000
     56       6.7285      0.00000
     57       7.1277      0.00000
 spin component 1
 k-point     1 :       0.0000    0.0000    0.0000
  band No.  band energies     occupation
     54       4.3329      1.00000
     55       4.4660      1.00000
     56       6.7050      0.00000
     57       6.9063      0.00000
```

```
 spin component 1
 k-point     6 :       0.0000    0.0000    0.5000
  band No.  band energies     occupation
     54       3.5982      1.00000
     55       3.7393      1.00000
     56       6.9372      0.00000
     57       7.1806      0.00000
 spin component 1
 k-point     1 :       0.0000    0.0000    0.0000
  band No.  band energies     occupation
     54       3.5950      1.00000
     55       3.7033      1.00000
     56       6.8762      0.00000
     57       7.0754      0.00000
```

Here the gaps are 6.7050 − 4.4866 = 2.218 eV and 6.8762 − 3.7393 = 3.137 eV, so the hybrid's change is +0.918 eV. HSE06's gaps on the two meshes differ by |3.1261 − 3.1369| = 0.0108 eV.

Heavy atoms' orbitals make up part of the band edges, but the run with spin–orbit coupling gave no result, because the electrons didn't settle.

#### Which transitions are allowed

A transition's oscillator strength along an axis is f = ΔE |r|² / (ħ²/2m), with r the dipole between its two states, read from VASP's file WAVEDER. It is added up over degenerate levels, for one spin. ħ²/2m is 3.810 eV Å². Here and below, physical constants are CODATA's. V1 is the highest filled band and C1 the lowest empty one. Here a transition counts as allowed if f reaches 0.05 along some axis, as forbidden if it stays under 0.001, and as weak in between. These are the lowest at the points of the further run, among those from at most the 11 highest filled bands to at most the 7 lowest empty ones, with r²SCAN+rVV10+U's own energies.

At (0.2, 0, 0.333):

| ΔE (eV) | Spin | From | To | r² along x, y, z (Å²) | f along x | f along y | f along z | Kind |
| --- | --- | --- | --- | --- | --- | --- | --- | --- |
| 2.147 | 1 | V1 (Cu d 77% and S p 16%) | C1 (Ce d 61%, Si s 11% and S p 10%) | 0.0062, 0.0147, 0.2956 | 0.0035 | 0.0083 | 0.1666 | allowed |
| 2.265 | 1 | V2 (Cu d 75% and S p 18%) | C1 (Ce d 61%, Si s 11% and S p 10%) | 0.0191, 0.0036, 0.1127 | 0.0114 | 0.0022 | 0.0670 | allowed |
| 2.268 | 2 | V1 (Cu d 77% and S p 16%) | C1 (Ce d 56%, Si s 14% and S p 11%) | 0.0065, 0.0125, 0.2793 | 0.0039 | 0.0074 | 0.1663 | allowed |
| 2.385 | 2 | V2 (Cu d 75% and S p 18%) | C1 (Ce d 56%, Si s 14% and S p 11%) | 0.0136, 0.0066, 0.1105 | 0.0085 | 0.0042 | 0.0691 | allowed |
| 2.542 | 1 | V1 (Cu d 77% and S p 16%) | C2 (Ce d 74%) | 0.0428, 0.0719, 0.0554 | 0.0285 | 0.0480 | 0.0370 | weak |
| 2.660 | 1 | V2 (Cu d 75% and S p 18%) | C2 (Ce d 74%) | 0.0106, 0.0202, 0.0681 | 0.0074 | 0.0141 | 0.0475 | weak |
| 2.718 | 2 | V1 (Cu d 77% and S p 16%) | C2 (Ce d 75%) | 0.0466, 0.0662, 0.0367 | 0.0332 | 0.0472 | 0.0262 | weak |
| 2.739 | 1 | V1 (Cu d 77% and S p 16%) | C3 (Ce d 69%) | 0.0210, 0.0211, 0.0909 | 0.0151 | 0.0152 | 0.0653 | allowed |
| 2.741 | 1 | V3 (Cu d 85% and S p 11%) | C1 (Ce d 61%, Si s 11% and S p 10%) | 0.0118, 0.0152, 0.0441 | 0.0085 | 0.0109 | 0.0318 | weak |
| 2.834 | 2 | V2 (Cu d 75% and S p 18%) | C2 (Ce d 75%) | 0.0181, 0.0097, 0.0546 | 0.0134 | 0.0072 | 0.0406 | weak |
| 2.857 | 1 | V2 (Cu d 75% and S p 18%) | C3 (Ce d 69%) | 0.0101, 0.1258, 0.0655 | 0.0076 | 0.0943 | 0.0491 | allowed |
| 2.863 | 2 | V1 (Cu d 77% and S p 16%) | C3 (Ce d 66%) | 0.0148, 0.0110, 0.0992 | 0.0111 | 0.0083 | 0.0746 | allowed |

At (-0.5, 0, -0.5):

| ΔE (eV) | Spin | From | To | r² along x, y, z (Å²) | f along x | f along y | f along z | Kind |
| --- | --- | --- | --- | --- | --- | --- | --- | --- |
| 2.287 | 1 | V1 (Cu d 77% and S p 15%) | C1 (Ce d 63% and Si s 12%) | 0.0591, 0.0138, 0.0014 | 0.0355 | 0.0083 | 0.0009 | weak |
| 2.358 | 1 | V2 (Cu d 72% and S p 20%) | C1 (Ce d 63% and Si s 12%) | 0.0000, 0.0154, 0.1785 | 0.0000 | 0.0095 | 0.1105 | allowed |
| 2.391 | 1 | V1 (Cu d 77% and S p 15%) | C2 (Ce d 62%, Si s 11% and S p 10%) | 0.0150, 0.0918, 0.4194 | 0.0094 | 0.0576 | 0.2632 | allowed |
| 2.413 | 2 | V1 (Cu d 77% and S p 15%) | C1 (Ce d 59% and Si s 15%) | 0.0701, 0.0086, 0.0023 | 0.0444 | 0.0054 | 0.0015 | weak |
| 2.462 | 1 | V2 (Cu d 72% and S p 20%) | C2 (Ce d 62%, Si s 11% and S p 10%) | 0.0019, 0.0986, 0.0026 | 0.0012 | 0.0637 | 0.0016 | allowed |
| 2.481 | 2 | V2 (Cu d 72% and S p 21%) | C1 (Ce d 59% and Si s 15%) | 0.0000, 0.0332, 0.1534 | 0.0000 | 0.0216 | 0.0999 | allowed |
| 2.529 | 2 | V1 (Cu d 77% and S p 15%) | C2 (Ce d 57%, Si s 13% and S p 11%) | 0.0132, 0.0850, 0.4006 | 0.0088 | 0.0564 | 0.2660 | allowed |
| 2.597 | 2 | V2 (Cu d 72% and S p 21%) | C2 (Ce d 57%, Si s 13% and S p 11%) | 0.0030, 0.1369, 0.0034 | 0.0021 | 0.0934 | 0.0023 | allowed |
| 2.743 | 1 | V1 (Cu d 77% and S p 15%) | C3 (Ce d 53% and Si p 13%) | 0.0286, 0.0628, 0.0029 | 0.0206 | 0.0452 | 0.0021 | weak |
| 2.814 | 1 | V2 (Cu d 72% and S p 20%) | C3 (Ce d 53% and Si p 13%) | 0.0233, 0.0959, 0.0003 | 0.0172 | 0.0708 | 0.0002 | allowed |
| 2.819 | 2 | V1 (Cu d 77% and S p 15%) | C3 (Ce d 51%, Si p 17% and S p 11%) | 0.0259, 0.0415, 0.0012 | 0.0192 | 0.0307 | 0.0009 | weak |
| 2.869 | 1 | V3 (Cu d 85% and S p 11%) | C1 (Ce d 63% and Si s 12%) | 0.0023, 0.0094, 0.0009 | 0.0017 | 0.0071 | 0.0007 | weak |

At (0, 0, 0.5):

| ΔE (eV) | Spin | From | To | r² along x, y, z (Å²) | f along x | f along y | f along z | Kind |
| --- | --- | --- | --- | --- | --- | --- | --- | --- |
| 2.237 | 1 | V1 (Cu d 77% and S p 16%) | C1 (Ce d 70%) | 0.0053, 0.0375, 0.0446 | 0.0031 | 0.0220 | 0.0262 | weak |
| 2.367 | 2 | V1 (Cu d 77% and S p 17%) | C1 (Ce d 62%, Si s 12% and S p 11%) | 0.0023, 0.0251, 0.0725 | 0.0014 | 0.0156 | 0.0451 | weak |
| 2.369 | 1 | V2 (Cu d 75% and S p 18%) | C1 (Ce d 70%) | 0.0563, 0.0488, 0.6077 | 0.0350 | 0.0303 | 0.3779 | allowed |
| 2.506 | 2 | V2 (Cu d 76% and S p 18%) | C1 (Ce d 62%, Si s 12% and S p 11%) | 0.0470, 0.0738, 0.5609 | 0.0309 | 0.0486 | 0.3689 | allowed |
| 2.636 | 1 | V1 (Cu d 77% and S p 16%) | C2 (Ce d 64%) | 0.0090, 0.0009, 0.1507 | 0.0062 | 0.0006 | 0.1043 | allowed |
| 2.746 | 1 | V1 (Cu d 77% and S p 16%) | C3 (Ce d 72%) | 0.0044, 0.3134, 0.0225 | 0.0032 | 0.2259 | 0.0162 | allowed |
| 2.749 | 2 | V1 (Cu d 77% and S p 17%) | C2 (Ce d 57% and S p 11%) | 0.0142, 0.0338, 0.1374 | 0.0102 | 0.0244 | 0.0991 | allowed |
| 2.769 | 1 | V2 (Cu d 75% and S p 18%) | C2 (Ce d 64%) | 0.0102, 0.1028, 0.0593 | 0.0074 | 0.0747 | 0.0431 | allowed |
| 2.835 | 1 | V3 (Cu d 84% and S p 12%) | C1 (Ce d 70%) | 0.0370, 0.0004, 0.1196 | 0.0275 | 0.0003 | 0.0890 | allowed |
| 2.879 | 1 | V2 (Cu d 75% and S p 18%) | C3 (Ce d 72%) | 0.0011, 0.0695, 0.0580 | 0.0008 | 0.0525 | 0.0438 | allowed |
| 2.887 | 2 | V2 (Cu d 76% and S p 18%) | C2 (Ce d 57% and S p 11%) | 0.0109, 0.1353, 0.0027 | 0.0082 | 0.1025 | 0.0021 | allowed |
| 2.894 | 1 | V1 (Cu d 77% and S p 16%) | C4 (Ce d 78% and Ce f 11%) | 0.0044, 0.0007, 0.0003 | 0.0033 | 0.0005 | 0.0002 | weak |

At Γ:

| ΔE (eV) | Spin | From | To | r² along x, y, z (Å²) | f along x | f along y | f along z | Kind |
| --- | --- | --- | --- | --- | --- | --- | --- | --- |
| 2.213 | 1 | V1 (Cu d 77% and S p 16%) | C1 (Ce d 54%, Si s 14% and S p 11%) | 0.0249, 0.0546, 0.1822 | 0.0145 | 0.0317 | 0.1058 | allowed |
| 2.295 | 2 | V1 (Cu d 77% and S p 16%) | C1 (Ce d 49%, Si s 17% and S p 12%) | 0.0248, 0.0533, 0.2015 | 0.0149 | 0.0321 | 0.1214 | allowed |
| 2.343 | 1 | V2 (Cu d 75% and S p 18%) | C1 (Ce d 54%, Si s 14% and S p 11%) | 0.0073, 0.0278, 0.0651 | 0.0045 | 0.0171 | 0.0400 | weak |
| 2.425 | 2 | V2 (Cu d 75% and S p 18%) | C1 (Ce d 49%, Si s 17% and S p 12%) | 0.0044, 0.0189, 0.0543 | 0.0028 | 0.0120 | 0.0345 | weak |
| 2.433 | 1 | V1 (Cu d 77% and S p 16%) | C2 (Ce d 74%) | 0.0091, 0.0525, 0.0993 | 0.0058 | 0.0336 | 0.0634 | allowed |
| 2.563 | 1 | V2 (Cu d 75% and S p 18%) | C2 (Ce d 74%) | 0.0161, 0.0374, 0.0022 | 0.0108 | 0.0252 | 0.0015 | weak |
| 2.607 | 2 | V1 (Cu d 77% and S p 16%) | C2 (Ce d 74%) | 0.0080, 0.0260, 0.0595 | 0.0055 | 0.0178 | 0.0407 | weak |
| 2.737 | 2 | V2 (Cu d 75% and S p 18%) | C2 (Ce d 74%) | 0.0171, 0.0755, 0.0002 | 0.0123 | 0.0542 | 0.0002 | allowed |
| 2.797 | 1 | V3 (Cu d 86% and S p 11%) | C1 (Ce d 54%, Si s 14% and S p 11%) | 0.0239, 0.0489, 0.0507 | 0.0175 | 0.0359 | 0.0372 | weak |
| 2.808 | 1 | V1 (Cu d 77% and S p 16%) | C3 (Ce d 80%) | 0.0034, 0.0523, 0.0131 | 0.0025 | 0.0386 | 0.0097 | weak |
| 2.883 | 2 | V3 (Cu d 86% and S p 11%) | C1 (Ce d 49%, Si s 17% and S p 12%) | 0.0290, 0.0489, 0.0544 | 0.0219 | 0.0370 | 0.0412 | weak |
| 2.938 | 1 | V2 (Cu d 75% and S p 18%) | C3 (Ce d 80%) | 0.0007, 0.1063, 0.0013 | 0.0005 | 0.0820 | 0.0010 | allowed |

The lowest transition, at (0.2, 0, 0.333), goes from Cu d 77% and S p 16% to Ce d 61%, Si s 11% and S p 10%. It is allowed, with f = 0.167 along z.

#### The spectrum

These are rows of VASP's imaginary part, every 0.1 eV and then every 0.5, on the 5×5×3 mesh, from just under the gap, before any shift.

```
  frequency dependent IMAGINARY DIELECTRIC FUNCTION (independent particle, no local field effects) density-density
     E(ev)      X         Y         Z        XY        YZ        ZX
    1.900000    0.000000    0.000000    0.000000    0.000000    0.000000    0.000000
    2.000000    0.000000    0.000000    0.000000    0.000000    0.000000    0.000000
    2.100000    0.000000    0.000000    0.000000    0.000000    0.000000    0.000000
    2.200000    0.005508    0.011081    0.059820   -0.000429    0.010242   -0.000019
    2.300000    0.058399    0.098318    0.426286   -0.001206    0.047911   -0.028442
    2.400000    0.152730    0.300772    1.114729    0.013770   -0.021656   -0.164441
    2.500000    0.302927    0.689176    1.678928   -0.016495    0.114451   -0.315294
    2.600000    0.390451    1.276638    1.951837    0.029351    0.189216   -0.390280
    2.700000    0.410428    1.624616    2.045583   -0.035919    0.411720   -0.383062
    2.800000    0.422012    1.797142    1.765534    0.059698    0.183095   -0.244725
    2.900000    0.622525    1.629646    2.385750    0.028072    0.455037   -0.277581
    3.000000    0.783094    2.221970    2.434196    0.154193    0.657209   -0.192678
    3.100000    0.977425    2.128590    2.600191    0.042088    0.626957   -0.327308
    3.200000    0.826927    2.457654    2.377795    0.057062    0.702389   -0.248980
    3.300000    1.105967    3.212201    3.282688   -0.015684    0.780950   -0.501923
    3.400000    0.843305    3.065745    2.575389    0.022442    0.450423   -0.407612
    3.500000    1.230755    3.851160    3.144207    0.005171    0.204960   -0.402216
    3.600000    1.242754    3.449033    2.902781    0.070254    0.186243   -0.299890
    3.700000    1.884875    4.252570    3.728408    0.266225   -0.118745   -0.496609
    3.800000    2.038611    3.808053    3.126305    0.142217   -0.030379   -0.290968
    3.900000    2.688378    3.987447    3.022490    0.103572    0.158844   -0.393166
    4.000000    3.365792    4.417642    3.805762   -0.116154    0.130900   -0.415922
    4.100000    4.000433    4.915715    3.920422   -0.031088    0.025456   -0.345550
    4.200000    4.554799    5.415851    4.147329   -0.128822    0.082693   -0.270635
    4.300000    4.782858    5.940733    4.151090    0.004021    0.006949   -0.044453
    4.400000    5.371214    6.239076    4.464781   -0.039385    0.025636   -0.010553
    4.500000    5.834915    6.565067    4.561764   -0.212127   -0.032847   -0.135046
    4.600000    6.005723    6.429659    4.708861   -0.127259   -0.065642   -0.303435
    4.700000    6.600968    6.860316    4.775038   -0.336926   -0.199603   -0.755551
    4.800000    7.076923    7.372845    5.155095   -0.449948   -0.088315   -0.747472
    4.900000    7.073568    7.476069    5.387548   -0.491638   -0.338439   -0.527436
    5.000000    7.415542    8.661304    5.962952   -0.401982   -0.164205   -0.459745
    5.100000    7.734827    8.201704    6.703465   -0.142988   -0.310380   -0.651857
    5.200000    7.300449    8.642369    6.622572    0.045461   -0.073849   -0.429963
    5.300000    7.747958    8.323277    6.737372   -0.019963   -0.194389   -0.305695
    5.400000    7.160284    8.228005    7.050507    0.087972   -0.161487   -0.312348
    5.500000    7.255014    7.456239    7.159660    0.021175   -0.236584   -0.467308
    5.600000    7.037467    7.348806    7.206322   -0.053826   -0.287475   -0.404943
    5.700000    7.301152    7.570236    7.473655   -0.131485   -0.114209   -0.284076
    5.800000    7.216414    7.046358    7.398140   -0.461026   -0.122854    0.027414
    5.900000    8.103918    7.749191    8.086451   -0.425639   -0.231416   -0.000552
    6.000000    7.591468    6.695928    7.826595   -0.190298   -0.180825   -0.073926
    6.100000    7.572707    6.987082    7.799999   -0.069880   -0.097229   -0.243060
    6.200000    7.262723    6.724879    7.269748   -0.181140   -0.105238   -0.201353
    6.300000    7.530548    6.979716    7.271973   -0.142291   -0.043560   -0.499752
    6.400000    7.109436    6.840228    7.000858   -0.104019    0.102356   -0.494193
    6.500000    7.452109    7.296339    7.530463   -0.222686    0.159477   -0.602023
    6.600000    6.491317    6.885708    7.072861   -0.214878    0.208880   -0.418361
    6.700000    7.243150    7.718097    7.523744   -0.073101    0.362350   -0.442207
    6.800000    6.882848    7.156468    7.248283   -0.067636    0.424362   -0.272590
    6.900000    6.855316    7.423927    7.348917   -0.127373    0.458328   -0.430822
    7.000000    6.597454    7.263513    7.208740   -0.163422    0.260371   -0.302507
    7.100000    6.269497    7.574045    6.713794   -0.386596    0.221289   -0.355192
    7.200000    5.744314    7.024559    6.570722   -0.235585    0.063367   -0.334560
    7.300000    5.869744    7.215180    6.944652   -0.324720    0.046819   -0.263424
    7.400000    5.276016    6.435617    6.251630   -0.134710    0.192174   -0.308492
    7.500000    5.453011    6.732214    6.645122   -0.087163    0.102576   -0.294546
    7.600000    5.136793    6.154715    6.464408   -0.119689    0.332011   -0.234648
    7.700000    5.539743    6.574074    7.114926   -0.102053    0.276216   -0.178842
    7.800000    5.433839    6.537059    6.814266   -0.125889    0.363150   -0.301615
    7.900000    5.555815    6.765298    7.016135   -0.459453    0.424767   -0.386472
    8.000000    5.589017    6.162207    6.811452   -0.459490    0.103749   -0.263060
    8.100000    5.294044    5.751217    6.052204   -0.321768    0.132234   -0.349602
    8.200000    5.580721    5.925862    5.902335   -0.300109    0.115567   -0.239515
    8.300000    5.109113    5.778736    5.462507   -0.250086   -0.108770   -0.388967
    8.400000    5.104324    5.978764    5.647397   -0.127976   -0.066511   -0.398608
    8.500000    5.014053    5.902542    5.570384   -0.224135    0.186561   -0.401322
    8.600000    5.017273    5.603094    5.362574   -0.290401    0.195661   -0.308070
    8.700000    4.719536    5.444030    5.127530   -0.065908    0.252114   -0.315540
    8.800000    4.683330    5.342404    5.045375    0.095979    0.157177   -0.176725
    8.900000    4.708094    5.287052    4.958423   -0.080091    0.121110   -0.214445
    9.000000    4.624150    5.036148    5.105791   -0.160005    0.190067   -0.238736
    9.100000    4.621108    4.986451    4.775242   -0.189949    0.023322   -0.145560
    9.200000    4.591700    4.863892    4.682124   -0.249839   -0.028589   -0.138427
    9.300000    4.471533    4.723000    4.434468   -0.320801   -0.058241   -0.102666
    9.400000    4.609393    4.703561    4.603097   -0.263597   -0.088137   -0.137177
    9.500000    4.295927    4.432847    4.461579   -0.252054   -0.123985   -0.030628
    9.600000    4.209274    4.097276    4.242186   -0.138766   -0.183716   -0.020416
    9.700000    4.051075    3.638739    4.199730   -0.130249   -0.091619   -0.012541
    9.800000    4.009213    3.503194    4.144363   -0.121766   -0.126968    0.079002
    9.900000    3.828394    3.500317    4.048009   -0.031745   -0.012322    0.187965
   10.000000    3.639622    3.272681    3.969968   -0.033308    0.036117    0.128806
   10.100000    3.435314    3.258642    3.855981   -0.059258   -0.063618    0.140380
   10.200000    3.368444    3.240904    3.679388    0.094996   -0.049854    0.131949
   10.300000    3.271869    3.249450    3.622242    0.131935   -0.056067    0.130843
   10.400000    3.085273    3.113842    3.551785    0.097218    0.044113    0.239330
   10.500000    3.060814    3.191385    3.601768    0.068459    0.036178    0.305693
   10.600000    2.995846    2.980117    3.353354    0.079144   -0.004035    0.321542
   10.700000    3.175561    2.936409    3.365771    0.122090   -0.042331    0.283733
   10.800000    3.055483    2.777297    3.104851    0.085346   -0.093544    0.225599
   10.900000    2.882559    2.715392    3.140798    0.066745   -0.102102    0.217069
   11.000000    2.760837    2.660383    3.122778    0.121707   -0.095551    0.262679
   11.100000    2.480847    2.415555    2.942534    0.135995   -0.107682    0.231642
   11.200000    2.707718    2.517360    2.948107    0.122358   -0.086321    0.245566
   11.300000    2.615872    2.374676    2.685262    0.073935   -0.138123    0.247867
   11.400000    2.658085    2.381177    2.580871    0.153203   -0.141130    0.313300
   11.500000    2.531813    2.239529    2.541152    0.167554   -0.052352    0.290957
   11.600000    2.581447    2.272765    2.715040    0.160660    0.026202    0.377244
   11.700000    2.561000    2.201226    2.663755    0.171866    0.003090    0.422852
   11.800000    2.459342    2.176919    2.675996    0.135133    0.000288    0.360339
   11.900000    2.384488    2.037775    2.615976    0.128212    0.024816    0.334064
   12.000000    2.264039    1.938816    2.253563    0.081889   -0.057619    0.340737
   12.100000    2.366066    2.071946    2.269885    0.058874   -0.121770    0.342853
   12.500000    2.086178    1.704453    2.126333    0.086144   -0.093780    0.239409
   13.000000    1.825800    1.482523    1.853126    0.092670   -0.093676    0.197034
   13.500000    1.510788    1.190705    1.406109    0.048513   -0.052586    0.116966
   14.000000    1.350681    0.988037    1.132449    0.046674   -0.047190    0.127300
   14.500000    1.176862    0.810402    1.042050    0.139010   -0.038069    0.049744
   15.000000    0.990996    0.773439    0.854867    0.032692   -0.044498    0.027474
   15.500000    0.861815    0.702937    0.768324    0.032466   -0.024416    0.041184
   16.000000    0.771024    0.602480    0.707237    0.041217   -0.022159    0.033418
   16.500000    0.652736    0.553088    0.601983    0.005941   -0.010801    0.025379
   17.000000    0.652497    0.542865    0.532595    0.005945    0.007727   -0.000973
   17.500000    0.523184    0.496105    0.453911   -0.003042   -0.000828    0.001458
   18.000000    0.435713    0.427382    0.386972    0.004271   -0.008797    0.004798
   18.500000    0.416437    0.401339    0.355822    0.009909   -0.010796   -0.005852
   19.000000    0.379514    0.362812    0.330720   -0.001806   -0.002080    0.001987
   19.500000    0.327603    0.330389    0.281824    0.003999   -0.009357   -0.009369
   20.000000    0.283075    0.298232    0.251465   -0.001711   -0.000743   -0.001707
   20.500000    0.753583    0.702976    1.097563    0.047213    0.082373    0.103988
   21.000000    1.716598    0.984307    1.433254    0.072739   -0.036900    0.153755
   21.500000    1.047586    1.290959    0.745587    0.041098   -0.119899   -0.031902
   22.000000    0.977168    1.017495    0.772044   -0.007784   -0.020811    0.007349
```

Every transition under 30 eV was moved up by the 1.000 eV that brings the gap to HSE06's, with its dipole kept, and ε₁ was found again. That takes the mean static permittivity from 6.02 to 5.31, with principal values from 4.93 to 5.59.

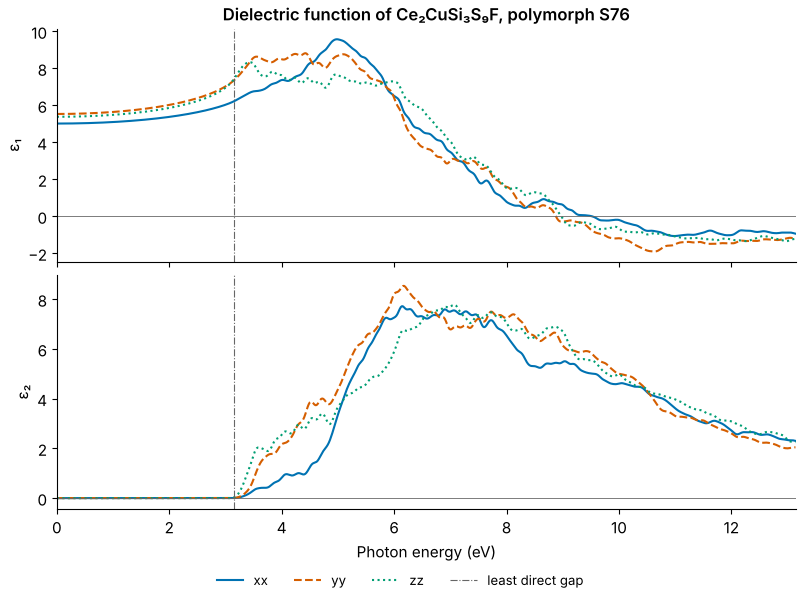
The real (top) and imaginary (bottom) diagonal parts of the dielectric tensor from independent transitions in r²SCAN+rVV10+U, moved up by 1.00 eV to HSE06's gap, smoothed by 0.05 eV.

The table gives the tensor that results, in the axes above, each value as a mean over 0.02 eV. The complex index is n + ik = √ε, the absorption coefficient is α = 4πk/λ, and the reflectance face on is |(√ε − 1)/(√ε + 1)|². In the table n, k and α are those of the mean of the tensor's diagonal, and R is the mean over its three principal polarisations.

| Energy (eV) | ε₁ xx | ε₁ yy | ε₁ zz | ε₁ xy | ε₁ xz | ε₁ yz | ε₂ xx | ε₂ yy | ε₂ zz | ε₂ xy | ε₂ xz | ε₂ yz | n | k | α (1/µm) | R (%) |
| --- | --- | --- | --- | --- | --- | --- | --- | --- | --- | --- | --- | --- | --- | --- | --- | --- |
| 0.0 | 5.01 | 5.53 | 5.38 | -0.05 | -0.19 | 0.07 | 0.00 | 0.00 | 0.00 | 0.00 | 0.00 | 0.00 | 2.304 | 0.000 | 0.00 | 15.6 |
| 0.5 | 5.03 | 5.56 | 5.41 | -0.05 | -0.19 | 0.07 | 0.00 | 0.00 | 0.00 | 0.00 | 0.00 | 0.00 | 2.309 | 0.000 | 0.00 | 15.6 |
| 1.0 | 5.10 | 5.64 | 5.48 | -0.05 | -0.20 | 0.08 | 0.00 | 0.00 | 0.00 | 0.00 | 0.00 | 0.00 | 2.325 | 0.000 | 0.00 | 15.9 |
| 1.5 | 5.20 | 5.79 | 5.63 | -0.06 | -0.21 | 0.09 | 0.00 | 0.00 | 0.00 | 0.00 | 0.00 | 0.00 | 2.354 | 0.000 | 0.00 | 16.3 |
| 2.0 | 5.37 | 6.02 | 5.86 | -0.06 | -0.23 | 0.10 | 0.00 | 0.00 | 0.00 | 0.00 | 0.00 | 0.00 | 2.398 | 0.000 | 0.00 | 16.9 |
| 2.2 | 5.46 | 6.15 | 5.98 | -0.06 | -0.24 | 0.11 | 0.00 | 0.00 | 0.00 | 0.00 | 0.00 | 0.00 | 2.422 | 0.000 | 0.00 | 17.2 |
| 2.3 | 5.51 | 6.22 | 6.06 | -0.06 | -0.25 | 0.11 | 0.00 | 0.00 | 0.00 | 0.00 | 0.00 | 0.00 | 2.435 | 0.000 | 0.00 | 17.4 |
| 2.4 | 5.57 | 6.30 | 6.14 | -0.06 | -0.25 | 0.12 | 0.00 | 0.00 | 0.00 | 0.00 | 0.00 | 0.00 | 2.450 | 0.000 | 0.00 | 17.6 |
| 2.5 | 5.63 | 6.38 | 6.23 | -0.06 | -0.26 | 0.12 | 0.00 | 0.00 | 0.00 | 0.00 | 0.00 | 0.00 | 2.466 | 0.000 | 0.00 | 17.9 |
| 2.6 | 5.69 | 6.48 | 6.33 | -0.06 | -0.27 | 0.13 | 0.00 | 0.00 | 0.00 | 0.00 | 0.00 | 0.00 | 2.484 | 0.000 | 0.00 | 18.1 |
| 2.7 | 5.76 | 6.59 | 6.45 | -0.06 | -0.29 | 0.14 | 0.00 | 0.00 | 0.00 | 0.00 | 0.00 | 0.00 | 2.503 | 0.000 | 0.00 | 18.4 |
| 2.8 | 5.84 | 6.71 | 6.58 | -0.06 | -0.30 | 0.15 | 0.00 | 0.00 | 0.00 | 0.00 | 0.00 | 0.00 | 2.526 | 0.000 | 0.00 | 18.7 |
| 2.9 | 5.93 | 6.85 | 6.74 | -0.06 | -0.32 | 0.16 | 0.00 | 0.00 | 0.00 | 0.00 | 0.00 | 0.00 | 2.551 | 0.000 | 0.00 | 19.0 |
| 3.0 | 6.03 | 7.02 | 6.94 | -0.06 | -0.34 | 0.18 | 0.00 | 0.00 | 0.00 | 0.00 | 0.00 | 0.00 | 2.581 | 0.000 | 0.00 | 19.4 |
| 3.1 | 6.14 | 7.22 | 7.20 | -0.06 | -0.37 | 0.20 | 0.00 | 0.00 | 0.00 | 0.00 | 0.00 | 0.00 | 2.618 | 0.000 | 0.00 | 19.9 |
| 3.2 | 6.29 | 7.48 | 7.64 | -0.06 | -0.42 | 0.24 | 0.01 | 0.01 | 0.06 | 0.00 | 0.00 | 0.01 | 2.672 | 0.005 | 0.16 | 20.7 |
| 3.3 | 6.47 | 7.82 | 8.11 | -0.06 | -0.51 | 0.25 | 0.06 | 0.10 | 0.43 | 0.00 | -0.03 | 0.05 | 2.733 | 0.036 | 1.20 | 21.5 |
| 3.4 | 6.63 | 8.20 | 8.30 | -0.05 | -0.57 | 0.29 | 0.15 | 0.30 | 1.11 | 0.01 | -0.16 | -0.02 | 2.778 | 0.094 | 3.24 | 22.1 |
| 3.5 | 6.80 | 8.67 | 8.42 | -0.05 | -0.59 | 0.48 | 0.32 | 0.71 | 1.72 | -0.01 | -0.32 | 0.12 | 2.826 | 0.162 | 5.74 | 22.8 |
| 3.6 | 6.78 | 8.64 | 7.64 | -0.03 | -0.33 | 0.33 | 0.39 | 1.30 | 1.96 | 0.03 | -0.39 | 0.19 | 2.781 | 0.219 | 7.99 | 22.4 |
| 3.7 | 6.85 | 8.40 | 7.46 | -0.07 | -0.25 | 0.26 | 0.41 | 1.62 | 2.02 | -0.03 | -0.38 | 0.41 | 2.762 | 0.244 | 9.16 | 22.3 |
| 3.8 | 7.14 | 8.24 | 7.76 | 0.01 | -0.25 | 0.36 | 0.43 | 1.80 | 1.77 | 0.07 | -0.24 | 0.20 | 2.788 | 0.239 | 9.20 | 22.6 |
| 3.9 | 7.13 | 8.48 | 7.51 | -0.06 | -0.26 | 0.36 | 0.63 | 1.66 | 2.47 | 0.03 | -0.29 | 0.47 | 2.791 | 0.285 | 11.26 | 22.8 |
| 4.0 | 7.44 | 8.44 | 7.78 | -0.09 | -0.36 | 0.23 | 0.79 | 2.22 | 2.46 | 0.15 | -0.20 | 0.66 | 2.826 | 0.322 | 13.06 | 23.4 |
| 4.1 | 7.24 | 8.56 | 7.23 | -0.15 | -0.30 | 0.03 | 0.98 | 2.15 | 2.60 | 0.04 | -0.33 | 0.63 | 2.792 | 0.342 | 14.20 | 23.0 |
| 4.2 | 7.45 | 8.75 | 7.42 | -0.09 | -0.37 | -0.13 | 0.83 | 2.46 | 2.40 | 0.06 | -0.25 | 0.70 | 2.826 | 0.336 | 14.29 | 23.4 |
| 4.3 | 7.61 | 8.64 | 7.21 | -0.13 | -0.21 | -0.34 | 1.09 | 3.18 | 3.24 | -0.01 | -0.50 | 0.77 | 2.831 | 0.443 | 19.30 | 24.1 |
| 4.4 | 7.83 | 8.86 | 7.23 | -0.08 | -0.29 | -0.54 | 0.84 | 3.06 | 2.58 | 0.02 | -0.41 | 0.44 | 2.849 | 0.379 | 16.92 | 23.9 |
| 4.5 | 8.33 | 8.56 | 7.48 | -0.03 | -0.14 | -0.49 | 1.24 | 3.95 | 3.19 | 0.01 | -0.40 | 0.21 | 2.891 | 0.483 | 22.02 | 25.0 |
| 4.6 | 8.24 | 8.06 | 7.02 | -0.07 | -0.15 | -0.42 | 1.26 | 3.45 | 2.92 | 0.08 | -0.30 | 0.17 | 2.824 | 0.451 | 21.02 | 24.0 |
| 4.7 | 8.88 | 8.18 | 7.37 | -0.12 | -0.17 | -0.32 | 1.83 | 4.22 | 3.64 | 0.26 | -0.47 | -0.10 | 2.908 | 0.556 | 26.47 | 25.6 |
| 4.8 | 8.97 | 7.87 | 6.73 | -0.27 | -0.12 | -0.22 | 2.05 | 3.81 | 3.15 | 0.15 | -0.30 | -0.04 | 2.852 | 0.526 | 25.61 | 24.7 |
| 4.9 | 9.50 | 8.52 | 7.69 | -0.28 | -0.12 | -0.16 | 2.67 | 3.97 | 3.02 | 0.10 | -0.40 | 0.16 | 2.977 | 0.541 | 26.85 | 26.1 |
| 5.0 | 9.61 | 8.70 | 7.62 | -0.42 | -0.10 | -0.34 | 3.37 | 4.41 | 3.76 | -0.12 | -0.41 | 0.11 | 3.009 | 0.639 | 32.41 | 27.0 |
| 5.1 | 9.59 | 8.90 | 7.66 | -0.24 | -0.10 | -0.26 | 4.00 | 4.90 | 3.92 | -0.03 | -0.35 | 0.03 | 3.035 | 0.704 | 36.39 | 27.6 |
| 5.2 | 9.28 | 8.69 | 7.33 | -0.17 | 0.13 | -0.24 | 4.56 | 5.42 | 4.16 | -0.13 | -0.27 | 0.08 | 3.008 | 0.783 | 41.27 | 27.8 |
| 5.3 | 9.01 | 8.34 | 7.36 | -0.25 | -0.15 | -0.31 | 4.82 | 5.94 | 4.16 | 0.00 | -0.05 | 0.01 | 2.988 | 0.832 | 44.68 | 28.0 |
| 5.4 | 8.58 | 7.86 | 7.15 | -0.28 | -0.17 | -0.26 | 5.42 | 6.25 | 4.47 | -0.02 | -0.01 | 0.02 | 2.949 | 0.912 | 49.94 | 28.2 |
| 5.5 | 8.70 | 7.94 | 7.33 | -0.29 | -0.33 | -0.25 | 5.85 | 6.57 | 4.58 | -0.21 | -0.12 | -0.04 | 2.982 | 0.950 | 52.94 | 28.8 |
| 5.6 | 8.11 | 7.42 | 7.10 | -0.37 | -0.56 | -0.27 | 6.05 | 6.46 | 4.76 | -0.12 | -0.33 | -0.06 | 2.918 | 0.986 | 55.97 | 28.4 |
| 5.7 | 7.72 | 7.28 | 6.94 | -0.36 | -0.34 | -0.26 | 6.62 | 6.84 | 4.78 | -0.34 | -0.75 | -0.19 | 2.900 | 1.048 | 60.55 | 28.8 |
| 5.8 | 7.56 | 7.26 | 7.09 | -0.31 | -0.01 | -0.21 | 7.08 | 7.35 | 5.15 | -0.45 | -0.74 | -0.11 | 2.924 | 1.116 | 65.60 | 29.7 |
| 5.9 | 6.49 | 6.69 | 7.22 | 0.04 | 0.10 | -0.15 | 7.09 | 7.49 | 5.39 | -0.49 | -0.53 | -0.34 | 2.856 | 1.165 | 69.68 | 29.7 |
| 6.0 | 6.38 | 6.33 | 7.26 | 0.13 | 0.00 | -0.07 | 7.40 | 8.63 | 5.93 | -0.38 | -0.45 | -0.17 | 2.877 | 1.272 | 77.37 | 31.0 |
| 6.1 | 6.57 | 5.92 | 7.27 | 0.22 | 0.10 | -0.11 | 7.75 | 8.23 | 6.74 | -0.13 | -0.64 | -0.33 | 2.882 | 1.313 | 81.20 | 31.5 |
| 6.2 | 5.36 | 4.65 | 6.15 | 0.15 | 0.06 | 0.06 | 7.33 | 8.61 | 6.68 | 0.05 | -0.46 | -0.07 | 2.707 | 1.394 | 87.57 | 31.1 |
| 6.3 | 5.06 | 4.29 | 6.17 | 0.01 | 0.11 | -0.06 | 7.71 | 8.28 | 6.76 | -0.02 | -0.34 | -0.19 | 2.679 | 1.416 | 90.39 | 31.2 |
| 6.4 | 4.68 | 4.05 | 5.87 | -0.28 | 0.22 | -0.09 | 7.14 | 8.16 | 6.96 | 0.09 | -0.33 | -0.16 | 2.621 | 1.416 | 91.83 | 30.8 |
| 6.5 | 4.48 | 3.68 | 5.83 | -0.04 | 0.09 | 0.23 | 7.34 | 7.51 | 7.19 | 0.04 | -0.45 | -0.25 | 2.585 | 1.421 | 93.60 | 30.6 |
| 6.6 | 4.42 | 3.50 | 5.26 | -0.31 | 0.33 | 0.14 | 7.07 | 7.38 | 7.24 | -0.06 | -0.40 | -0.29 | 2.535 | 1.426 | 95.40 | 30.4 |
| 6.7 | 4.21 | 3.46 | 5.09 | -0.37 | 0.39 | 0.15 | 7.33 | 7.59 | 7.50 | -0.14 | -0.30 | -0.12 | 2.535 | 1.474 | 100.10 | 31.0 |
| 6.8 | 3.94 | 3.03 | 4.52 | -0.27 | 0.32 | 0.14 | 7.22 | 7.06 | 7.41 | -0.46 | 0.03 | -0.12 | 2.450 | 1.475 | 101.63 | 30.5 |
| 6.9 | 3.77 | 2.81 | 4.34 | 0.11 | 0.08 | 0.26 | 8.06 | 7.71 | 8.02 | -0.42 | 0.01 | -0.22 | 2.486 | 1.594 | 111.49 | 32.4 |
| 7.0 | 3.61 | 3.12 | 4.15 | -0.06 | -0.20 | 0.25 | 7.52 | 6.66 | 7.75 | -0.19 | -0.09 | -0.15 | 2.427 | 1.506 | 106.84 | 30.7 |
| 7.1 | 3.10 | 3.07 | 3.50 | 0.06 | -0.09 | 0.22 | 7.57 | 6.97 | 7.81 | -0.08 | -0.24 | -0.10 | 2.381 | 1.564 | 112.54 | 31.4 |
| 7.2 | 3.06 | 3.12 | 3.23 | -0.03 | -0.16 | 0.32 | 7.23 | 6.71 | 7.25 | -0.18 | -0.21 | -0.10 | 2.331 | 1.515 | 110.57 | 30.4 |
| 7.3 | 2.48 | 2.64 | 2.85 | -0.17 | -0.16 | 0.39 | 7.55 | 6.98 | 7.26 | -0.14 | -0.48 | -0.04 | 2.279 | 1.594 | 117.90 | 31.4 |
| 7.4 | 2.35 | 3.10 | 3.34 | -0.13 | -0.07 | 0.36 | 7.16 | 6.88 | 7.03 | -0.12 | -0.51 | 0.11 | 2.296 | 1.529 | 114.72 | 30.5 |
| 7.5 | 1.79 | 2.81 | 2.92 | -0.12 | 0.11 | 0.29 | 7.46 | 7.28 | 7.50 | -0.24 | -0.58 | 0.16 | 2.273 | 1.631 | 124.00 | 32.0 |
| 7.6 | 1.89 | 2.46 | 2.85 | 0.10 | 0.07 | 0.33 | 6.54 | 6.91 | 7.10 | -0.22 | -0.42 | 0.21 | 2.198 | 1.559 | 120.08 | 30.6 |
| 7.7 | 1.87 | 2.61 | 2.56 | 0.07 | 0.28 | 0.25 | 7.25 | 7.71 | 7.51 | -0.08 | -0.45 | 0.36 | 2.257 | 1.659 | 129.49 | 32.4 |
| 7.8 | 1.17 | 1.95 | 2.05 | 0.10 | 0.21 | 0.17 | 6.90 | 7.18 | 7.28 | -0.07 | -0.27 | 0.44 | 2.127 | 1.674 | 132.31 | 32.4 |
| 7.9 | 1.15 | 1.69 | 1.96 | -0.15 | 0.15 | 0.04 | 6.85 | 7.43 | 7.36 | -0.12 | -0.43 | 0.46 | 2.120 | 1.702 | 136.25 | 32.8 |
| 8.0 | 0.80 | 1.70 | 1.54 | -0.17 | 0.26 | -0.13 | 6.58 | 7.25 | 7.16 | -0.16 | -0.30 | 0.25 | 2.058 | 1.700 | 137.84 | 32.8 |
| 8.1 | 0.72 | 1.53 | 1.63 | -0.06 | 0.19 | -0.19 | 6.30 | 7.54 | 6.72 | -0.37 | -0.35 | 0.22 | 2.033 | 1.685 | 138.34 | 32.4 |
| 8.2 | 0.53 | 0.74 | 1.48 | -0.07 | 0.21 | 0.01 | 5.76 | 7.05 | 6.59 | -0.24 | -0.33 | 0.06 | 1.930 | 1.676 | 139.26 | 32.2 |
| 8.3 | 0.36 | 0.54 | 1.15 | 0.12 | 0.22 | -0.06 | 5.85 | 7.18 | 6.91 | -0.32 | -0.26 | 0.05 | 1.919 | 1.731 | 145.64 | 33.3 |
| 8.4 | 0.63 | 0.58 | 1.32 | 0.21 | 0.13 | 0.11 | 5.28 | 6.47 | 6.27 | -0.14 | -0.31 | 0.18 | 1.859 | 1.616 | 137.56 | 31.0 |
| 8.5 | 0.79 | 0.48 | 1.39 | 0.03 | 0.24 | 0.14 | 5.43 | 6.69 | 6.59 | -0.09 | -0.29 | 0.09 | 1.895 | 1.645 | 141.70 | 31.6 |
| 8.6 | 0.82 | 0.63 | 1.19 | 0.02 | 0.24 | 0.16 | 5.13 | 6.16 | 6.47 | -0.11 | -0.24 | 0.33 | 1.852 | 1.598 | 139.27 | 30.6 |
| 8.7 | 0.88 | 0.51 | 1.04 | -0.06 | 0.20 | -0.07 | 5.55 | 6.57 | 7.08 | -0.10 | -0.18 | 0.28 | 1.906 | 1.679 | 148.07 | 32.2 |
| 8.8 | 0.79 | 0.46 | 0.73 | -0.28 | 0.10 | 0.12 | 5.40 | 6.54 | 6.82 | -0.14 | -0.31 | 0.36 | 1.864 | 1.678 | 149.64 | 32.2 |
| 8.9 | 0.63 | -0.23 | 0.29 | -0.11 | 0.12 | -0.30 | 5.56 | 6.75 | 7.01 | -0.45 | -0.39 | 0.42 | 1.827 | 1.763 | 159.00 | 34.0 |
| 9.0 | 0.75 | -0.22 | -0.02 | 0.08 | 0.35 | -0.23 | 5.58 | 6.14 | 6.81 | -0.46 | -0.26 | 0.10 | 1.782 | 1.734 | 158.17 | 33.5 |
| 9.1 | 0.23 | -0.30 | -0.56 | 0.14 | 0.22 | -0.17 | 5.31 | 5.78 | 6.07 | -0.33 | -0.36 | 0.14 | 1.660 | 1.722 | 158.85 | 33.7 |
| 9.2 | 0.27 | -0.28 | -0.57 | 0.14 | 0.27 | -0.28 | 5.57 | 5.93 | 5.89 | -0.30 | -0.25 | 0.11 | 1.675 | 1.731 | 161.40 | 34.0 |
| 9.3 | 0.08 | -0.31 | -0.24 | 0.26 | 0.21 | -0.23 | 5.12 | 5.79 | 5.48 | -0.26 | -0.40 | -0.11 | 1.629 | 1.678 | 158.12 | 32.9 |
| 9.4 | 0.04 | -0.49 | -0.43 | 0.17 | 0.35 | 0.04 | 5.10 | 5.96 | 5.63 | -0.12 | -0.41 | -0.06 | 1.625 | 1.713 | 163.18 | 33.7 |
| 9.5 | -0.04 | -0.81 | -0.41 | 0.12 | 0.45 | 0.10 | 5.03 | 5.90 | 5.58 | -0.22 | -0.41 | 0.18 | 1.597 | 1.723 | 165.93 | 34.1 |
| 9.6 | -0.06 | -0.88 | -0.63 | 0.24 | 0.46 | -0.13 | 5.01 | 5.60 | 5.37 | -0.29 | -0.32 | 0.20 | 1.554 | 1.714 | 166.78 | 34.2 |
| 9.7 | -0.23 | -0.93 | -0.71 | 0.38 | 0.52 | -0.13 | 4.71 | 5.42 | 5.10 | -0.07 | -0.31 | 0.24 | 1.499 | 1.694 | 166.54 | 34.1 |
| 9.8 | -0.27 | -1.20 | -0.71 | 0.20 | 0.50 | -0.30 | 4.68 | 5.35 | 5.02 | 0.10 | -0.18 | 0.16 | 1.474 | 1.702 | 169.04 | 34.6 |
| 9.9 | -0.25 | -1.24 | -0.64 | -0.02 | 0.48 | -0.16 | 4.69 | 5.25 | 4.92 | -0.08 | -0.21 | 0.11 | 1.465 | 1.690 | 169.59 | 34.4 |
| 10.0 | -0.20 | -1.16 | -0.70 | 0.03 | 0.44 | -0.27 | 4.63 | 5.03 | 5.11 | -0.16 | -0.23 | 0.18 | 1.464 | 1.682 | 170.44 | 34.1 |
| 10.1 | -0.38 | -1.28 | -0.88 | 0.06 | 0.48 | -0.30 | 4.61 | 4.98 | 4.77 | -0.19 | -0.14 | 0.03 | 1.416 | 1.689 | 172.94 | 34.8 |
| 10.2 | -0.41 | -1.35 | -0.83 | 0.05 | 0.49 | -0.30 | 4.60 | 4.89 | 4.70 | -0.25 | -0.15 | -0.03 | 1.405 | 1.684 | 174.08 | 34.8 |
| 10.3 | -0.43 | -1.58 | -0.93 | 0.13 | 0.48 | -0.23 | 4.47 | 4.72 | 4.44 | -0.32 | -0.10 | -0.05 | 1.354 | 1.677 | 175.11 | 35.2 |
| 10.4 | -0.65 | -1.75 | -0.86 | 0.22 | 0.54 | -0.26 | 4.58 | 4.68 | 4.58 | -0.27 | -0.13 | -0.10 | 1.351 | 1.706 | 179.85 | 36.0 |
| 10.5 | -0.88 | -1.91 | -1.08 | 0.31 | 0.56 | -0.22 | 4.29 | 4.43 | 4.45 | -0.25 | -0.03 | -0.12 | 1.281 | 1.713 | 182.34 | 37.1 |
| 10.6 | -0.75 | -1.89 | -0.86 | 0.35 | 0.48 | -0.15 | 4.20 | 4.08 | 4.25 | -0.14 | -0.01 | -0.19 | 1.259 | 1.659 | 178.19 | 36.1 |
| 10.7 | -0.82 | -1.90 | -0.95 | 0.27 | 0.52 | -0.04 | 4.03 | 3.64 | 4.18 | -0.13 | -0.01 | -0.09 | 1.207 | 1.637 | 177.55 | 36.5 |
| 10.8 | -0.94 | -1.61 | -1.00 | 0.31 | 0.50 | 0.01 | 3.99 | 3.49 | 4.12 | -0.12 | 0.08 | -0.12 | 1.196 | 1.617 | 177.00 | 36.0 |
| 10.9 | -1.08 | -1.58 | -1.00 | 0.37 | 0.52 | 0.01 | 3.81 | 3.49 | 4.03 | -0.03 | 0.18 | -0.02 | 1.173 | 1.611 | 177.99 | 36.3 |
| 11.0 | -1.10 | -1.53 | -1.13 | 0.31 | 0.39 | -0.08 | 3.63 | 3.28 | 3.97 | -0.03 | 0.13 | 0.04 | 1.137 | 1.595 | 177.84 | 36.3 |
| 11.1 | -1.01 | -1.39 | -1.10 | 0.33 | 0.45 | -0.10 | 3.44 | 3.26 | 3.86 | -0.06 | 0.14 | -0.06 | 1.128 | 1.561 | 175.66 | 35.5 |
| 11.2 | -0.98 | -1.39 | -1.20 | 0.36 | 0.41 | -0.09 | 3.36 | 3.23 | 3.68 | 0.09 | 0.14 | -0.05 | 1.104 | 1.552 | 176.17 | 35.7 |
| 11.3 | -1.04 | -1.45 | -1.23 | 0.25 | 0.46 | 0.01 | 3.27 | 3.24 | 3.62 | 0.13 | 0.13 | -0.06 | 1.086 | 1.556 | 178.21 | 36.2 |
| 11.4 | -0.97 | -1.41 | -1.19 | 0.21 | 0.48 | -0.05 | 3.08 | 3.11 | 3.54 | 0.10 | 0.24 | 0.05 | 1.065 | 1.524 | 176.11 | 35.7 |
| 11.5 | -0.93 | -1.45 | -1.29 | 0.21 | 0.40 | -0.11 | 3.05 | 3.20 | 3.59 | 0.07 | 0.31 | 0.04 | 1.067 | 1.537 | 179.17 | 36.0 |
| 11.6 | -0.74 | -1.51 | -1.20 | 0.21 | 0.31 | -0.13 | 3.00 | 2.98 | 3.36 | 0.08 | 0.32 | 0.00 | 1.041 | 1.495 | 175.78 | 35.3 |
| 11.7 | -0.85 | -1.49 | -1.31 | 0.20 | 0.25 | -0.15 | 3.17 | 2.93 | 3.36 | 0.12 | 0.28 | -0.04 | 1.040 | 1.516 | 179.74 | 36.0 |
| 11.8 | -0.95 | -1.47 | -1.28 | 0.14 | 0.28 | -0.14 | 3.03 | 2.76 | 3.10 | 0.08 | 0.22 | -0.09 | 0.993 | 1.491 | 178.32 | 36.3 |
| 11.9 | -1.05 | -1.49 | -1.22 | 0.20 | 0.30 | -0.08 | 2.88 | 2.71 | 3.13 | 0.07 | 0.22 | -0.10 | 0.977 | 1.486 | 179.29 | 36.5 |
| 12.0 | -1.02 | -1.46 | -1.23 | 0.19 | 0.25 | -0.09 | 2.76 | 2.66 | 3.12 | 0.12 | 0.26 | -0.10 | 0.966 | 1.472 | 179.05 | 36.4 |
| 12.1 | -0.83 | -1.39 | -1.29 | 0.17 | 0.25 | -0.06 | 2.48 | 2.41 | 2.95 | 0.13 | 0.23 | -0.10 | 0.920 | 1.420 | 174.18 | 35.8 |
| 12.2 | -0.73 | -1.27 | -1.31 | 0.13 | 0.25 | -0.08 | 2.71 | 2.52 | 2.95 | 0.12 | 0.25 | -0.09 | 0.957 | 1.422 | 175.85 | 34.9 |
| 12.3 | -0.77 | -1.35 | -1.34 | 0.15 | 0.27 | -0.07 | 2.62 | 2.38 | 2.69 | 0.07 | 0.25 | -0.14 | 0.910 | 1.407 | 175.44 | 35.8 |
| 12.4 | -0.83 | -1.32 | -1.22 | 0.20 | 0.25 | 0.03 | 2.67 | 2.38 | 2.59 | 0.15 | 0.31 | -0.14 | 0.911 | 1.397 | 175.63 | 35.7 |
| 12.5 | -0.85 | -1.34 | -1.13 | 0.07 | 0.23 | 0.09 | 2.53 | 2.23 | 2.54 | 0.17 | 0.29 | -0.05 | 0.885 | 1.375 | 174.24 | 35.6 |
| 12.6 | -0.79 | -1.23 | -1.06 | 0.10 | 0.25 | 0.02 | 2.58 | 2.27 | 2.70 | 0.16 | 0.38 | 0.03 | 0.919 | 1.368 | 174.72 | 34.6 |
| 12.7 | -0.91 | -1.27 | -1.17 | 0.05 | 0.13 | -0.04 | 2.54 | 2.19 | 2.65 | 0.17 | 0.42 | 0.00 | 0.891 | 1.382 | 177.85 | 35.6 |
| 12.8 | -0.93 | -1.29 | -1.23 | 0.04 | 0.07 | -0.02 | 2.46 | 2.17 | 2.66 | 0.13 | 0.36 | 0.00 | 0.877 | 1.385 | 179.74 | 36.0 |
| 12.9 | -0.84 | -1.24 | -1.22 | 0.02 | 0.10 | -0.09 | 2.38 | 2.03 | 2.61 | 0.13 | 0.33 | 0.02 | 0.862 | 1.358 | 177.53 | 35.5 |
| 13.0 | -0.90 | -1.19 | -1.39 | -0.01 | 0.06 | -0.09 | 2.27 | 1.95 | 2.26 | 0.08 | 0.34 | -0.06 | 0.804 | 1.343 | 176.98 | 36.8 |
| 13.1 | -0.91 | -1.18 | -1.22 | 0.04 | 0.02 | -0.07 | 2.37 | 2.07 | 2.27 | 0.06 | 0.34 | -0.12 | 0.834 | 1.340 | 177.98 | 35.8 |
| 13.5 | -0.95 | -1.31 | -1.30 | 0.05 | -0.10 | -0.01 | 2.09 | 1.71 | 2.13 | 0.09 | 0.24 | -0.09 | 0.747 | 1.321 | 180.71 | 38.0 |
| 14.0 | -0.97 | -1.13 | -1.26 | 0.01 | -0.10 | -0.03 | 1.82 | 1.48 | 1.84 | 0.09 | 0.20 | -0.09 | 0.681 | 1.257 | 178.43 | 38.5 |
| 14.5 | -0.82 | -1.03 | -1.17 | 0.03 | -0.06 | 0.01 | 1.51 | 1.20 | 1.41 | 0.05 | 0.12 | -0.05 | 0.590 | 1.164 | 171.12 | 39.5 |
| 15.0 | -0.65 | -0.75 | -0.91 | 0.04 | -0.05 | 0.01 | 1.35 | 0.99 | 1.14 | 0.05 | 0.13 | -0.05 | 0.558 | 1.039 | 158.01 | 36.8 |
| 15.5 | -0.65 | -0.60 | -0.80 | -0.01 | -0.06 | 0.01 | 1.17 | 0.81 | 1.04 | 0.14 | 0.05 | -0.04 | 0.517 | 0.974 | 153.05 | 36.9 |
| 16.0 | -0.51 | -0.47 | -0.62 | -0.03 | -0.01 | 0.04 | 0.99 | 0.78 | 0.86 | 0.03 | 0.03 | -0.04 | 0.496 | 0.882 | 143.01 | 34.4 |
| 16.5 | -0.43 | -0.32 | -0.49 | -0.02 | -0.04 | 0.01 | 0.86 | 0.70 | 0.77 | 0.03 | 0.04 | -0.02 | 0.483 | 0.806 | 134.81 | 32.1 |
| 17.0 | -0.33 | -0.26 | -0.39 | -0.02 | -0.04 | 0.00 | 0.77 | 0.60 | 0.71 | 0.04 | 0.03 | -0.02 | 0.469 | 0.740 | 127.44 | 30.7 |
| 17.5 | -0.23 | -0.14 | -0.35 | -0.02 | -0.03 | 0.02 | 0.66 | 0.56 | 0.60 | 0.01 | 0.03 | -0.01 | 0.453 | 0.668 | 118.44 | 29.0 |
| 18.0 | -0.17 | -0.08 | -0.25 | 0.01 | -0.01 | 0.02 | 0.65 | 0.54 | 0.53 | 0.01 | 0.00 | 0.01 | 0.466 | 0.617 | 112.62 | 26.5 |
| 18.5 | -0.08 | 0.05 | -0.09 | 0.00 | -0.03 | 0.02 | 0.52 | 0.50 | 0.45 | 0.00 | 0.00 | 0.00 | 0.476 | 0.515 | 96.58 | 22.2 |
| 19.0 | 0.03 | 0.10 | -0.01 | 0.00 | -0.03 | 0.00 | 0.44 | 0.43 | 0.39 | 0.00 | 0.00 | -0.01 | 0.478 | 0.436 | 84.00 | 19.6 |
| 19.5 | 0.17 | 0.20 | 0.10 | 0.00 | -0.02 | 0.01 | 0.42 | 0.40 | 0.36 | 0.01 | -0.01 | -0.01 | 0.536 | 0.365 | 72.15 | 14.2 |
| 20.0 | 0.27 | 0.31 | 0.23 | 0.00 | 0.00 | 0.00 | 0.38 | 0.36 | 0.33 | 0.00 | 0.00 | 0.00 | 0.598 | 0.297 | 60.22 | 9.6 |
| 20.5 | 0.42 | 0.45 | 0.37 | 0.00 | 0.01 | 0.01 | 0.33 | 0.33 | 0.28 | 0.00 | -0.01 | -0.01 | 0.684 | 0.230 | 47.75 | 5.4 |
| 21.0 | 0.68 | 0.67 | 0.66 | 0.02 | 0.03 | 0.01 | 0.28 | 0.30 | 0.25 | 0.00 | 0.00 | 0.00 | 0.835 | 0.166 | 35.36 | 1.6 |
| 21.5 | 1.18 | 0.94 | 1.14 | 0.02 | 0.04 | -0.03 | 0.76 | 0.71 | 1.08 | 0.05 | 0.10 | 0.08 | 1.109 | 0.382 | 83.24 | 3.5 |
| 22.0 | 0.39 | 0.78 | 0.19 | -0.04 | -0.07 | -0.07 | 1.71 | 0.98 | 1.41 | 0.08 | 0.15 | -0.04 | 0.972 | 0.703 | 156.69 | 11.4 |
| 22.5 | 0.26 | 0.26 | 0.16 | -0.01 | -0.02 | -0.07 | 1.04 | 1.28 | 0.75 | 0.03 | -0.03 | -0.12 | 0.799 | 0.641 | 146.13 | 12.8 |
| 23.0 | 0.01 | -0.01 | 0.10 | -0.04 | -0.05 | 0.08 | 0.98 | 1.02 | 0.77 | 0.00 | 0.01 | -0.03 | 0.690 | 0.668 | 155.73 | 16.4 |

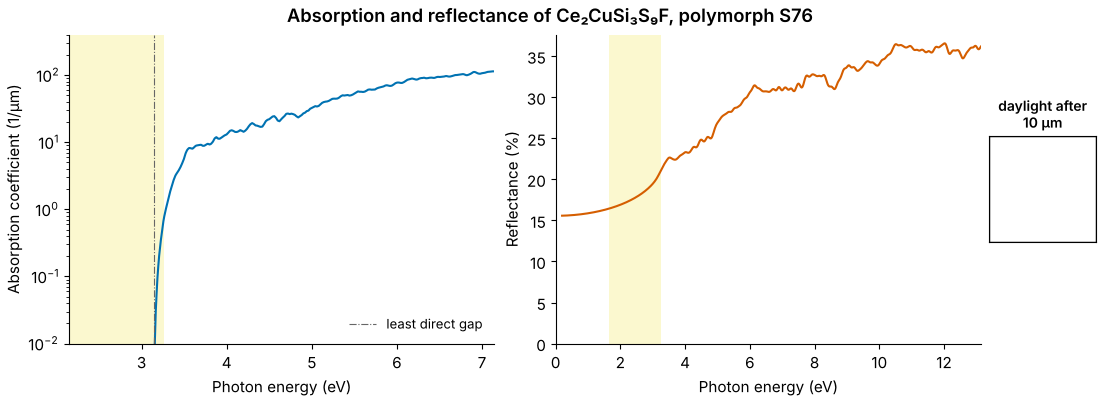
The absorption coefficient of the mean permittivity (left), and the reflectance face on as a mean over polarisations, smoothed by 0.05 eV (middle), moved up by 1.00 eV to HSE06's gap. Yellow marks the visible range. The square is the colour of daylight after 10 µm of the crystal, with no loss to reflection.

Daylight that has passed 10 µm of the crystal has the CIELAB coordinates L* 100, a* 0, b* 0, which is colourless. With no shift it has L* 70, a* 62, b* 119, which is orange. Daylight and the eye are the CIE's standards, D65 and the observer of 1931. Excitons, which are left out, absorb below the gap, and so could colour it.

These are the most prominent peaks of the mean ε₂ between bands below 13 eV, after smoothing by 0.1 eV. The shares are those of the transitions within 0.25 eV of each, by the shells on which they start and end.

| Energy (eV) | ε₂ | Largest shares |
| --- | --- | --- |
| 6.22 | 7.55 | S p → Ce d 24%, S p → Ce f 17% and Cu d → Ce f 14% |

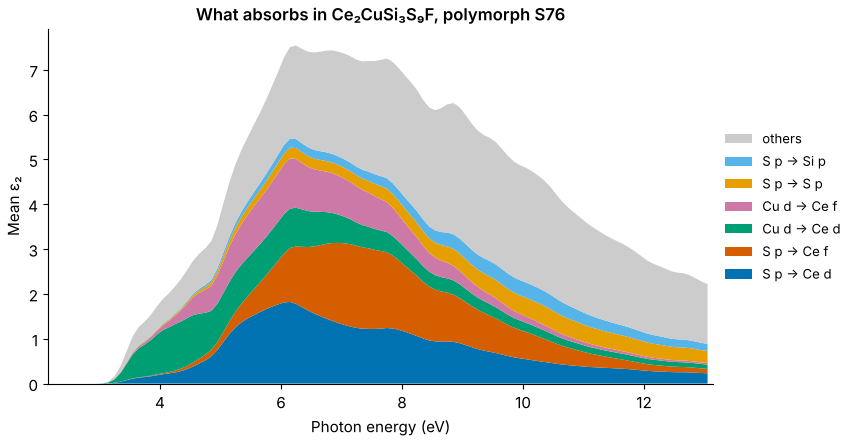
The mean ε₂, moved up by 1.00 eV to HSE06's gap, smoothed by 0.1 eV and split by the shells on which its transitions start and end. The shares are those at the coarser mesh's points, by the states' weights in the atoms' spheres.

#### Energy loss and films

A fast electron loses energy in proportion to −Im(1/ε), which peaks at a plasmon, where ε₁ passes through zero. A peak at which ε₁ stays far from zero comes from transitions between bands, and the main plasmon can lie above the range shown. Local fields, which are left out, move such peaks, and transitions above 30 eV count here only by their static part.

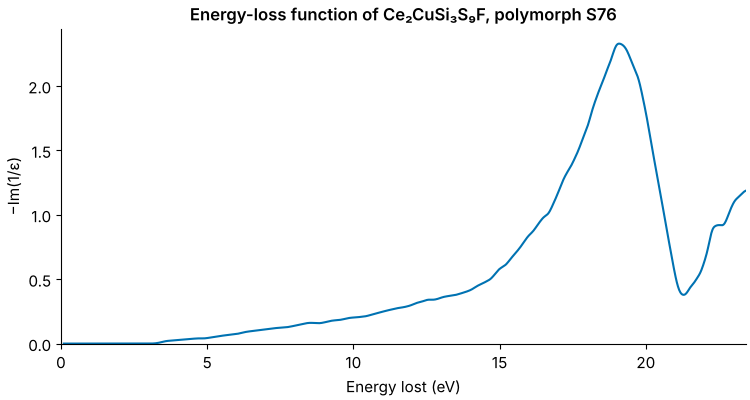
The loss function of the mean permittivity, as fast electrons would see it at small angles, moved up by 1.00 eV to HSE06's gap, smoothed by 0.1 eV.

| Peak (eV) | −Im(1/ε) | ε₁ there | ε₂ there |
| --- | --- | --- | --- |
| 19.08 | 2.33 | 0.08 | 0.42 |

A free-standing film of thickness d passes the share |(1 − r²) e^(iδ) / (1 − r² e^(2iδ))|² of the light, with r = (√ε − 1)/(√ε + 1) and δ = 2π √ε d/λ. The table gives it in %, for the mean permittivity.

| Wavelength (nm) | 50 nm | 200 nm | 1000 nm |
| --- | --- | --- | --- |
| 193 | 0.7 | 0.0 | 0.0 |
| 248 | 10.9 | 0.1 | 0.0 |
| 355 | 50.3 | 21.1 | 0.3 |
| 405 | 50.0 | 46.1 | 80.3 |
| 486 | 48.3 | 98.6 | 75.7 |
| 589 | 52.2 | 54.9 | 77.3 |
| 656 | 55.5 | 51.3 | 64.0 |
| 1064 | 73.2 | 88.6 | 55.7 |
| 1550 | 84.6 | 55.3 | 99.9 |
| 2500 | 93.3 | 57.5 | 84.2 |

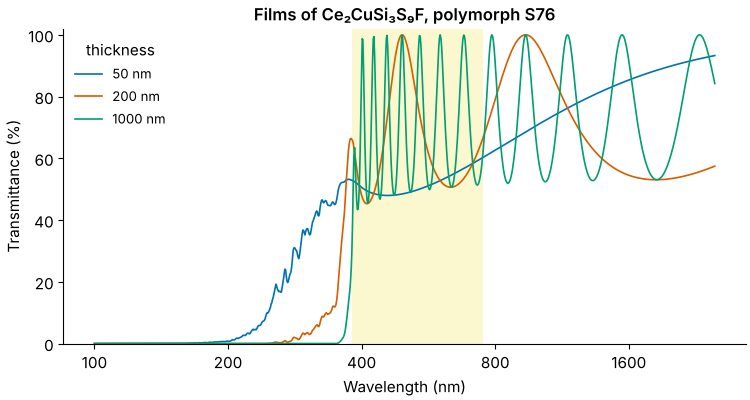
The transmittance of free-standing films of fine grains, with their interference fringes, moved up by 1.00 eV to HSE06's gap. Yellow marks the visible range.

#### Refractive index

Under the gap the principal indices are the roots of the tensor's eigenvalues, and the birefringence is the greatest less the least. The lattice's part, which lowers the index in the infrared, is left out.

| Wavelength (nm) | Least | Middle | Greatest | Mean | Birefringence |
| --- | --- | --- | --- | --- | --- |
| 486 | 2.358 | 2.503 | 2.559 | 2.473 | 0.201 |
| 589 | 2.308 | 2.435 | 2.484 | 2.409 | 0.176 |
| 656 | 2.289 | 2.410 | 2.457 | 2.386 | 0.168 |
| 1064 | 2.246 | 2.354 | 2.397 | 2.332 | 0.151 |
| 1550 | 2.233 | 2.338 | 2.379 | 2.317 | 0.147 |
| 2500 | 2.226 | 2.329 | 2.370 | 2.308 | 0.144 |
| 5000 | 2.222 | 2.325 | 2.366 | 2.304 | 0.143 |

The Abbe number is (n₅₈₉ − 1)/(n₄₈₆ − n₆₅₆) = 1.4088/0.08775 = 16. Infrared phonons and excitons, which are missing, would both lower it.

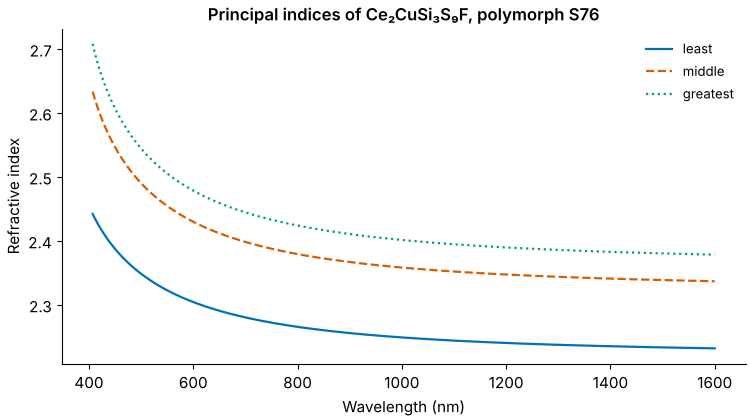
The three principal refractive indices where the crystal doesn't absorb by direct transitions, moved up by 1.00 eV to HSE06's gap. The lattice's part is left out.

Up to 2.36 eV the mean permittivity fits Sellmeier's form n² = 2.8262 + 2.4826 λ²/(λ² − 0.05810), with λ in µm, and misses by 3.2e-04 as a root mean square. From it come the group index, n − λ dn/dλ, and the dispersion of the group velocity, λ³/(2πc²) d²n/dλ². The lattice's part, which turns the dispersion negative in the infrared, is left out.

| Wavelength (nm) | Index | Group index | Dispersion (fs²/mm) |
| --- | --- | --- | --- |
| 589 | 2.410 | 2.659 | 961 |
| 656 | 2.387 | 2.574 | 773 |
| 1064 | 2.333 | 2.394 | 365 |
| 1550 | 2.317 | 2.345 | 231 |
| 2500 | 2.309 | 2.319 | 137 |

#### As a solar absorber

A film of thickness d with a mirror behind it absorbs the share 1 − exp(−2αd) of each energy in the standard spectrum AM1.5G (ASTM G173, 1000 W/m²), which gives its short-circuit current J. Its dark current is taken as the emission of a perfect absorber with its gap of 3.1261 eV, without spin–orbit coupling, at 300 K: J₀ = 2πq (kT)³ (x² + 2x + 2) exp(−x)/(h³c²) = 1.24e-46 mA/cm², with q the electron's charge and x the gap over kT. So a weak edge lowers the current, and isn't allowed to raise the open-circuit voltage, V = kT ln(J/J₀ + 1)/q. The efficiency is the greatest power on the diode's curve, J × V × the fill factor, over the sunlight's. All the sunlight above the gap would give 1.3 mA/cm² and 3.3%, which is Shockley and Queisser's limit. Defects, reflection and transport are left out.

| Thickness (nm) | J (mA/cm²) | Share of the light above the gap (%) | V (V) | Fill factor | Efficiency (%) |
| --- | --- | --- | --- | --- | --- |
| 50 | 0.37 | 29 | 2.707 | 0.946 | 0.9 |
| 100 | 0.56 | 45 | 2.718 | 0.947 | 1.4 |
| 200 | 0.73 | 59 | 2.725 | 0.947 | 1.9 |
| 500 | 0.90 | 72 | 2.730 | 0.947 | 2.3 |
| 1000 | 0.99 | 79 | 2.732 | 0.947 | 2.6 |
| 2000 | 1.05 | 84 | 2.734 | 0.947 | 2.7 |
| 5000 | 1.11 | 88 | 2.735 | 0.947 | 2.9 |

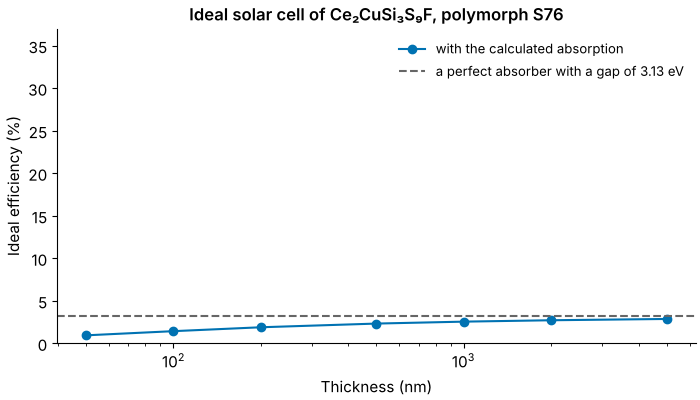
An ideal solar cell's efficiency against the film's thickness, with two passes of the light and a perfect absorber's dark current.

#### Error bars

Each value was found again from the coarser mesh's spectrum, and with the gap raised by its own error bar. Its error bar is the root of the sum of the two changes' squares. That covers the sampling of the Brillouin zone alone. The last column has each value with r²SCAN+rVV10+U's own gap, and so shows how much it hangs on the functional. Neither covers excitons, local fields or the lattice's motion.

|  | Finer mesh | Coarser mesh | Gap raised by its error bar | ± | With no shift |
| --- | --- | --- | --- | --- | --- |
| Mean electronic permittivity after the shift | 5.308 | 5.314 | 5.302 | 0.009 | 6.024 |
| Least principal permittivity | 4.934 | 4.929 | 4.929 | 0.008 | 5.545 |
| Greatest principal permittivity | 5.591 | 5.607 | 5.583 | 0.018 | 6.385 |
| Mean index at 589 nm | 2.4088 | 2.4098 | 2.4067 | 0.0023 | – |
| Birefringence at 589 nm without local fields | 0.1759 | 0.1814 | 0.1754 | 0.0055 | – |
| Abbe number | 16.1 | 16.1 | 16.2 | 0.1 | – |
| Energy at which absorption first reaches 1 per µm (eV) | 3.285 | 3.306 | 3.295 | 0.024 | 2.317 |
| Absorption 0.5 eV above the least direct gap (1/µm) | 8.93 | 8.66 | 8.94 | 0.27 | 6.36 |
| Absorption 1 eV above the least direct gap (1/µm) | 14.75 | 14.35 | 14.81 | 0.40 | 11.01 |
| Ideal solar efficiency of a 500 nm film (%) | 2.33 | 2.24 | 2.28 | 0.10 | 15.19 |
| Ideal solar efficiency of a 2 µm film (%) | 2.72 | 2.61 | 2.67 | 0.12 | 17.28 |
| Solar limit of a perfect absorber with the same gap (%) | 3.25 | 3.25 | 3.19 | 0.06 | 20.13 |
| Reflectance at 589 nm (%) | 17.07 | 17.09 | 17.04 | 0.03 | 20.86 |

The error bar of HSE06's gaps is the 0.0108 eV between its two meshes, and covers the mesh alone.

#### Limits

The run with spin–orbit coupling gave no result, because the electrons didn't settle.

The filling of the f shell comes from one start, and other fillings weren't searched here.

The shift rests on HSE06. Another hybrid can give another gap, which the error bars don't cover.

Local fields differ between the axes, so they can change the birefringence by far more than its error bar here. A self-consistent response to a field includes them, and this spectrum doesn't.

Transitions within an open shell (d–d or f–f), which are weak but can set a crystal's colour, aren't described by independent electrons. Nor are the multiplets and the pull of a hole left in such a shell, so an edge that starts on one is rough.



Further known sources of error: the limited number of empty bands; the mesh of k-points or wave vectors.

## Thermoelectric transport in Ce2CuSi3S9F (S76)

The bands are VASP's, in r²SCAN, with a Hubbard U where the polymorph has one.

The values are those of state S76, which stands for the polymorph. The bands, and any rates of scattering, are those of the calculation of the carriers.

### From the bands alone

The Seebeck coefficient S is the mean entropy that a carrier takes with it, over its charge. It depends on how the time between collisions changes with energy, and not on its size, so with few carriers, all of one kind, the bands nearly settle it. Rigid bands are filled to each doping. Two simple models show how much it hangs on the scattering: one time for all carriers, and a rate in proportion to the density of states, as sound waves give. σ/τ is the conductivity for each second of that one time. A mean S is tr(σS)/tr σ, in which each direction counts by its conductivity, so off-diagonal terms can put it outside the three entries shown. The second model's rate can turn the sign of S, which is that model's doing and no prediction. Where heat excites about as many carriers as the doping gives, electrons and holes cancel in S, which then hangs on the gap and on the ratio of their times.

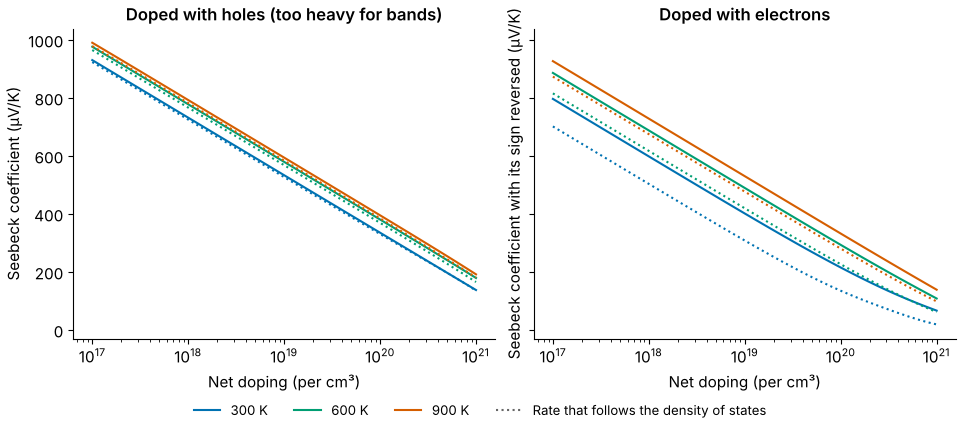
The Seebeck coefficient of Ce2CuSi3S9F (S76) from its bands alone, for grains side by side. Solid lines give every carrier the same time between collisions, and dotted ones a rate of scattering in proportion to the density of states. Where the carriers are too heavy for bands, the values are only formal.

With holes, which are too heavy for band transport, so that these are formal values, BoltzTraP2's sums give the following, with S in μV/K:

| T (K) | Net doping per cm³ | Fermi level into the band (eV) | S xx | S yy | S zz | Mean S | Mean S in the second model | σ/τ (S/(m s)) |
| --- | --- | --- | --- | --- | --- | --- | --- | --- |
| 300 | 10¹⁷ | −0.223 | +861 | +937 | +861 | +930 | +923 | 4.93×10¹⁴ |
| 300 | 3×10¹⁷ | −0.195 | +767 | +843 | +766 | +836 | +829 | 1.48×10¹⁵ |
| 300 | 10¹⁸ | −0.164 | +663 | +739 | +662 | +732 | +725 | 4.93×10¹⁵ |
| 300 | 3×10¹⁸ | −0.135 | +568 | +644 | +568 | +637 | +630 | 1.48×10¹⁶ |
| 300 | 10¹⁹ | −0.104 | +465 | +541 | +464 | +533 | +527 | 4.92×10¹⁶ |
| 300 | 3×10¹⁹ | −0.075 | +370 | +446 | +369 | +439 | +433 | 1.48×10¹⁷ |
| 300 | 10²⁰ | −0.043 | +267 | +342 | +266 | +335 | +331 | 4.90×10¹⁷ |
| 300 | 3×10²⁰ | −0.011 | +175 | +247 | +173 | +241 | +239 | 1.45×10¹⁸ |
| 300 | 10²¹ | +0.034 | +94 | +141 | +82 | +138 | +135 | 4.70×10¹⁸ |
| 600 | 10¹⁷ | −0.489 | +944 | +979 | +936 | +976 | +965 | 4.37×10¹⁴ |
| 600 | 3×10¹⁷ | −0.433 | +849 | +884 | +842 | +882 | +870 | 1.31×10¹⁵ |
| 600 | 10¹⁸ | −0.370 | +746 | +780 | +738 | +778 | +766 | 4.37×10¹⁵ |
| 600 | 3×10¹⁸ | −0.314 | +651 | +686 | +643 | +683 | +672 | 1.31×10¹⁶ |
| 600 | 10¹⁹ | −0.251 | +547 | +582 | +540 | +579 | +568 | 4.37×10¹⁶ |
| 600 | 3×10¹⁹ | −0.194 | +453 | +487 | +445 | +485 | +473 | 1.31×10¹⁷ |
| 600 | 10²⁰ | −0.131 | +350 | +383 | +342 | +381 | +369 | 4.35×10¹⁷ |
| 600 | 3×10²⁰ | −0.070 | +257 | +287 | +249 | +285 | +273 | 1.29×10¹⁸ |
| 600 | 10²¹ | +0.005 | +162 | +180 | +153 | +179 | +165 | 4.17×10¹⁸ |
| 900 | 10¹⁷ | −0.770 | +971 | +992 | +961 | +990 | +978 | 3.70×10¹⁴ |
| 900 | 3×10¹⁷ | −0.685 | +886 | +897 | +875 | +896 | +886 | 1.11×10¹⁵ |
| 900 | 10¹⁸ | −0.591 | +783 | +794 | +773 | +793 | +782 | 3.70×10¹⁵ |
| 900 | 3×10¹⁸ | −0.506 | +688 | +699 | +678 | +698 | +687 | 1.11×10¹⁶ |
| 900 | 10¹⁹ | −0.413 | +585 | +595 | +575 | +594 | +584 | 3.70×10¹⁶ |
| 900 | 3×10¹⁹ | −0.327 | +490 | +500 | +480 | +499 | +489 | 1.11×10¹⁷ |
| 900 | 10²⁰ | −0.232 | +387 | +396 | +376 | +395 | +385 | 3.68×10¹⁷ |
| 900 | 3×10²⁰ | −0.144 | +293 | +300 | +282 | +299 | +289 | 1.09×10¹⁸ |
| 900 | 10²¹ | −0.038 | +191 | +192 | +180 | +192 | +181 | 3.47×10¹⁸ |

With four different tenths of the k-points left out of the fit, the mean S at 300 K and 10¹⁹ holes per cm³ is +533.4, +533.3, +533.2 and +533.4.

With electrons, BoltzTraP2's sums give the following, with S in μV/K:

| T (K) | Net doping per cm³ | Fermi level into the band (eV) | S xx | S yy | S zz | Mean S | Mean S in the second model | σ/τ (S/(m s)) |
| --- | --- | --- | --- | --- | --- | --- | --- | --- |
| 300 | 10¹⁷ | −0.170 | −802 | −796 | −793 | −796 | −701 | 1.61×10¹⁵ |
| 300 | 3×10¹⁷ | −0.141 | −708 | −701 | −699 | −702 | −607 | 4.84×10¹⁵ |
| 300 | 10¹⁸ | −0.110 | −604 | −597 | −595 | −598 | −503 | 1.61×10¹⁶ |
| 300 | 3×10¹⁸ | −0.082 | −510 | −503 | −501 | −504 | −409 | 4.83×10¹⁶ |
| 300 | 10¹⁹ | −0.050 | −407 | −400 | −399 | −401 | −308 | 1.60×10¹⁷ |
| 300 | 3×10¹⁹ | −0.020 | −314 | −309 | −308 | −310 | −220 | 4.74×10¹⁷ |
| 300 | 10²⁰ | +0.017 | −215 | −214 | −217 | −215 | −135 | 1.51×10¹⁸ |
| 300 | 3×10²⁰ | +0.058 | −132 | −135 | −145 | −137 | −73 | 4.09×10¹⁸ |
| 300 | 10²¹ | +0.124 | −61 | −63 | −73 | −67 | −19 | 1.04×10¹⁹ |
| 600 | 10¹⁷ | −0.413 | −883 | −884 | −890 | −886 | −815 | 1.11×10¹⁵ |
| 600 | 3×10¹⁷ | −0.356 | −788 | −789 | −795 | −791 | −721 | 3.32×10¹⁵ |
| 600 | 10¹⁸ | −0.294 | −685 | −686 | −692 | −688 | −617 | 1.11×10¹⁶ |
| 600 | 3×10¹⁸ | −0.237 | −590 | −591 | −597 | −593 | −523 | 3.32×10¹⁶ |
| 600 | 10¹⁹ | −0.175 | −486 | −487 | −494 | −489 | −419 | 1.10×10¹⁷ |
| 600 | 3×10¹⁹ | −0.117 | −392 | −393 | −399 | −395 | −326 | 3.29×10¹⁷ |
| 600 | 10²⁰ | −0.052 | −290 | −291 | −298 | −293 | −226 | 1.07×10¹⁸ |
| 600 | 3×10²⁰ | +0.013 | −199 | −201 | −207 | −203 | −142 | 2.99×10¹⁸ |
| 600 | 10²¹ | +0.099 | −105 | −106 | −111 | −108 | −61 | 8.09×10¹⁸ |
| 900 | 10¹⁷ | −0.680 | −925 | −926 | −927 | −927 | −873 | 8.09×10¹⁴ |
| 900 | 3×10¹⁷ | −0.595 | −830 | −831 | −833 | −832 | −779 | 2.43×10¹⁵ |
| 900 | 10¹⁸ | −0.501 | −726 | −728 | −729 | −728 | −675 | 8.08×10¹⁵ |
| 900 | 3×10¹⁸ | −0.416 | −632 | −633 | −634 | −634 | −580 | 2.42×10¹⁶ |
| 900 | 10¹⁹ | −0.322 | −528 | −529 | −531 | −530 | −477 | 8.07×10¹⁶ |
| 900 | 3×10¹⁹ | −0.237 | −434 | −435 | −436 | −436 | −383 | 2.41×10¹⁷ |
| 900 | 10²⁰ | −0.141 | −330 | −332 | −333 | −332 | −280 | 7.88×10¹⁷ |
| 900 | 3×10²⁰ | −0.050 | −237 | −239 | −239 | −239 | −190 | 2.25×10¹⁸ |
| 900 | 10²¹ | +0.064 | −138 | −139 | −136 | −139 | −98 | 6.37×10¹⁸ |

With four different tenths of the k-points left out of the fit, the mean S at 300 K and 10¹⁹ electrons per cm³ is −400.9, −400.8, −400.7 and −400.9.

### Limits

The error bar on a Seebeck coefficient from the bands alone is its largest change when a tenth of the k-points is left out of the fit. That covers the sampling alone, and not the functional or the model. Spin–orbit coupling is left out of S76, though heavy elements make up much of a band edge in the run that relaxed the cell, so that side's mass is uncertain. U − J is 6.3 eV on Ce f, as fixed by linear response in this compound. The moments were started parallel, as in the lowest of the calculated orders that fit this cell, and the cell ended with 2.0 μB. That state is kept at every temperature. That parts the two spins' edges by 0 meV for holes and 82 meV for electrons. Once heat disorders the moments both spins would count alike, which can double a band's effective density of states and add up to (k/e) ln 2 to the size of its Seebeck coefficient. Spin–orbit coupling is left out, though it's strong in the open f shell of Ce. So the moments are of spin alone, and wherever f states carry the current these values may be off by far more than their error bars. Any open shell's filling is the one in which the run settled, and wasn't compared with others. No power factor is given. Moments that heat has disordered would scatter the carriers and change their bands, which this calculation leaves out. The holes are so heavy that they may hop, and the Seebeck coefficient of a band then doesn't apply. The bands are taken as rigid, and as they are at 0 K. Whether the crystal can be doped so far, or survives these temperatures, isn't decided here.
